# Simulated properties of Sr3V5F26, polymorph S3

The nominal charges in Sr3V5F26 are Sr +2, V +4 and F -1. A structure search gave the polymorphs and their orderings their names. “The learned potential” is the interatomic potential of that search. Our DFT code, like VASP, is a plane-wave DFT code. r²SCAN+EpsX is a hybrid whose share of exact exchange is set by the crystal's calculated ε∞. These logs supplement a report on the compound, whose other calculations supply the inputs that aren't derived here.

S3, an ordered state, as relaxed in r²SCAN+rVV10 with no U, in fractional coordinates:
P1; a 4.943, b 9.243, c 10.849, α 114.9, β 95.5, γ 90.6
Sr 0.072 0.147 0.722
Sr 0.042 0.654 0.448
Sr 0.052 0.936 0.088
V 0.519 0.292 0.118
V 0.547 0.401 0.588
V 0.012 0.554 0.062
V 0.566 0.834 0.767
V 0.547 0.968 0.399
F 0.435 0.884 0.928
F 0.340 0.184 0.193
F 0.217 0.996 0.325
F 0.794 0.662 0.995
F 0.712 0.397 0.026
F 0.685 0.035 0.794
F 0.904 0.662 0.228
F 0.898 0.811 0.842
F 0.224 0.864 0.686
F 0.851 0.488 0.567
F 0.283 0.704 0.096
F 0.240 0.449 0.160
F 0.238 0.318 0.612
F 0.713 0.423 0.273
F 0.783 0.149 0.079
F 0.687 0.940 0.246
F 0.308 0.184 0.959
F 0.661 0.756 0.596
F 0.637 0.200 0.454
F 0.886 0.942 0.486
F 0.146 0.422 0.911
F 0.438 0.043 0.568
F 0.439 0.766 0.369
F 0.465 0.609 0.722
F 0.727 0.343 0.716
F 0.349 0.454 0.460
Sr has 8 F at 2.42–2.66 Å; V has 6 F at 1.77–2.01 Å.
By those neighbours, the Sr polyhedra share edges with one another and form isolated groups; the V polyhedra share corners with one another and form isolated groups and chains. All the bonds between cations and anions together form a three-dimensional network.

A calculation below may use another cell or other axes, or relax the structure again.

## Magnetism of Sr3V5F26, polymorph S3

These runs look for the magnetic ground state. They fix a Hubbard U, try several fillings of the open shells, and go on to compare spin orders where there are any to compare.

Starting structure, polymorph S3, as r²SCAN+rVV10 relaxed it
atoms  volume (Å³ an atom)
34     13.139

Our DFT code, linear response in r²SCAN+U, polymorph S3, in a first state, with U in = V 4.0 eV, cell repeated 2×1×1
Crystal: 68 atoms, lattice volume = 893.433 Å³
V (atom 26 and its equivalents): n₀ = 2.8025, χ₀ = -0.3037 eV⁻¹, χ = -0.1196 eV⁻¹, U = 5.065 eV
V (atom 27 and its equivalents): n₀ = 2.7962, χ₀ = -0.3044 eV⁻¹, χ = -0.1199 eV⁻¹, U = 5.058 eV
V (atom 28 and its equivalents): n₀ = 2.8291, χ₀ = -0.3036 eV⁻¹, χ = -0.1196 eV⁻¹, U = 5.070 eV
V (atom 29 and its equivalents): n₀ = 2.8078, χ₀ = -0.3033 eV⁻¹, χ = -0.1201 eV⁻¹, U = 5.032 eV
V (atom 30 and its equivalents): n₀ = 2.8072, χ₀ = -0.3027 eV⁻¹, χ = -0.1198 eV⁻¹, U = 5.043 eV

Our DFT code, linear response in r²SCAN+U, polymorph S3, in the lowest state of the search below, with U in = V 5.05 eV, cell repeated 2×1×1
Crystal: 68 atoms, lattice volume = 893.433 Å³
V (atom 26 and its equivalents): n₀ = 2.7645, χ₀ = -0.2946 eV⁻¹, χ = -0.1183 eV⁻¹, U = 5.061 eV
V (atom 27 and its equivalents): n₀ = 2.7577, χ₀ = -0.2950 eV⁻¹, χ = -0.1184 eV⁻¹, U = 5.053 eV
V (atom 28 and its equivalents): n₀ = 2.7914, χ₀ = -0.2949 eV⁻¹, χ = -0.1182 eV⁻¹, U = 5.066 eV
V (atom 29 and its equivalents): n₀ = 2.7696, χ₀ = -0.2942 eV⁻¹, χ = -0.1187 eV⁻¹, U = 5.027 eV
V (atom 30 and its equivalents): n₀ = 2.7691, χ₀ = -0.2938 eV⁻¹, χ = -0.1184 eV⁻¹, U = 5.040 eV

U by element, polymorph S3. The U used comes from the state before the last search, as the mean over that element's sites, and the last column is how far it moves when recalculated in that search's lowest state
element  U used (eV)  from             change (eV)
V        5.05         linear response  0.0

Occupation-matrix control in r²SCAN+U, polymorph S3, V with 1 electrons: 5 of 5 starts converged, and the lowest 5 end within 1 meV an ion of each other
above lowest (eV an ion)  gap (eV)  moments (μB)
0.0000                    3.25      V |m| 0.78 to 0.79

Our DFT code, U-ramping in r²SCAN+U, polymorph S3 (some columns)
ramp step   1: up U = 0.0000 eV  F+E_penalty+E_count = -46346.02250023 eV  (n_scf = 41, accepted)
ramp step   2: up U = 0.2500 eV  F+E_penalty+E_count = -46345.06569316 eV  (n_scf = 17, accepted)
ramp step   3: up U = 0.5000 eV  F+E_penalty+E_count = -46344.11405089 eV  (n_scf = 18, accepted)
ramp step   4: up U = 1.0000 eV  F+E_penalty+E_count = -46342.22449608 eV  (n_scf = 22, accepted)
ramp step   5: up U = 1.5000 eV  F+E_penalty+E_count = -46340.35175105 eV  (n_scf = 23, accepted)
ramp step   6: up U = 2.2500 eV  F+E_penalty+E_count = -46337.57245347 eV  (n_scf = 27, accepted)
ramp step   7: up U = 3.0000 eV  F+E_penalty+E_count = -46334.82822181 eV  (n_scf = 28, accepted)
ramp step   8: up U = 3.7500 eV  F+E_penalty+E_count = -46332.11906520 eV  (n_scf = 29, accepted)
ramp step   9: up U = 4.5000 eV  F+E_penalty+E_count = -46329.44538715 eV  (n_scf = 30, accepted)
ramp step  10: up U = 5.0500 eV  F+E_penalty+E_count = -46327.50757427 eV  (n_scf = 28, accepted)

The routes to the ground state at that U, polymorph S3. Each is named for its start, which the run is free to leave. The fillings tried have the nominal charge's count of electrons, or one within an electron of it. Where none of them beat the state that the search began with, an element's lowest filling is that state's
route                          E (eV)        gap (eV)  moments (μB)
lowest of all                  -46327.51027  3.363     V -0.79,-0.79,+0.78,+0.79,+0.79
each element's lowest filling  -46327.50757  3.253     V +0.79,+0.79,+0.78,+0.79,+0.79
Our code's search              -46327.51027  3.363     V -0.79,-0.79,+0.78,+0.79,+0.79
U-ramping                      -46327.50757  3.253     V +0.79,+0.79,+0.78,+0.79,+0.79

The state that goes on, after relaxation of the cell and atoms in r²SCAN+U+D4, polymorph S3
state      atoms  volume (Å³ an atom)  space group  E (eV)        gap (eV)  moments (μB)
filling 1  34     13.47                P1           -46329.06898  3.265     V +0.80,+0.80,+0.79,+0.80,+0.80

The primitive cell to which the supercells and wavevectors below refer, and its spins, polymorph S3
a =   4.9930  -0.0013   0.0015  (Å; length 4.993)
b =  -0.0671   9.3088  -0.0154  (Å; length 9.309)
c =  -1.0093  -4.6301   9.8607  (Å; length 10.940)
element  fractional position   moment (μB)
V        0.5217 0.2914 0.1168  +0.80
V        0.5464 0.4019 0.5882  +0.80
V        0.0140 0.5536 0.0625  +0.79
V        0.5675 0.8362 0.7678  +0.80
V        0.5444 0.9674 0.3987  +0.80

Collinear spin orders in r²SCAN+U, polymorph S3: the lowest 14 of 38, each against parallel spins in its own supercell (rows of the matrix on the primitive cell)
supercell    spins       above parallel (meV a primitive cell)  gap (eV)
100/020/001  uddudduudu  -3.695                                 3.37
100/010/001  uuddd       -3.681                                 3.37
100/011/002  uddudduudu  -3.676                                 3.37
100/010/002  uuddddduuu  -3.668                                 3.37
100/010/002  udduuduudd  -3.618                                 3.38
100/010/001  udduu       -3.616                                 3.38
110/020/001  uudduuddud  -3.605                                 3.40
100/020/001  uuddudduud  -3.550                                 3.37
101/010/002  uduuududdd  -3.274                                 3.42
101/010/002  uuuddddduu  -3.114                                 3.41
110/020/001  uduudduddu  -3.109                                 3.43
110/020/001  uddudduudu  -3.044                                 3.42
101/010/002  uuddddduuu  -3.025                                 3.40
100/010/001  uduuu       -2.840                                 3.34

The order that is called the lowest from here on, polymorph S3
uuddd in 100/010/001
It lies 0.015 meV a primitive cell above uddudduudu in 100/020/001, and is taken because a near-tie goes to the earlier supercell in a fixed list, and to parallel spins.

Our DFT code, HSE06, polymorph S3, the lowest order, run in supercell 100/010/002
Crystal: 68 atoms, lattice volume = 915.939 Å³
Magnetization: -2.0000 μB (276.0000 up, 278.0000 down)
Absolute magnetization: 11.3707 μB (∫|ρ↑−ρ↓|, with the PAW one-centre terms)
E sigma→0 (E₀):  -92492.521651 eV

Our DFT code, HSE06, polymorph S3, a rival (uuddddduuu in 100/010/002), run in supercell 100/010/002
Crystal: 68 atoms, lattice volume = 915.939 Å³
Magnetization: 0.0000 μB (277.0000 up, 277.0000 down)
Absolute magnetization: 11.3716 μB (∫|ρ↑−ρ↓|, with the PAW one-centre terms)
E sigma→0 (E₀):  -92492.521620 eV

That rival above the lowest order, polymorph S3. It is the closest among the orders that fit one supercell with the lowest, kept their moments before the hybrid and differ from it in the fitted pairs' alignments. The hybrid's difference is rounded to a hundredth of a meV
functional  meV a primitive cell
r²SCAN+U    0.013
HSE06       0.020
other orders that lie below that rival in r²SCAN+U and weren't run in HSE06: 2, the nearest within 0.004 meV of the lowest

Classical Monte Carlo on the fitted couplings, without anisotropy, polymorph S3. Those that aren't determined keep the damped fit's own values. The order parameter m is the root of the spins' share in their strongest wavevector, and the other columns are the largest cell's. χ is from the net moment's mean square with nothing subtracted, so in a cell with a net moment it grows with the cell
T (K)  m, 480 spins  m, 1200 spins  m, 4480 spins  C (k_B a spin)  χ (μB/T a spin)  net moment / saturation  wavevector
0.173  0.855         0.864          0.860          0.98            0.233            0.007                    0 0.5 0
0.23   0.809         0.817          0.804          0.91            0.156            0.007                    0 0.5 0
0.306  0.718         0.741          0.745          1.22            0.151            0.008                    0 0.5 0
0.406  0.627         0.667          0.650          1.11            0.114            0.008                    0 0.5 0
0.538  0.419         0.507          0.452          1.14            0.102            0.009                    0 0.5 0
0.714  0.338         0.305          0.221          0.95            0.0858           0.009                    0 0.5 0.125
0.948  0.301         0.225          0.135          0.89            0.06             0.009                    0 0.375 0.125
1.26   0.281         0.194          0.112          0.83            0.0359           0.008                    0 0.375 0.125

Peaks in that Monte Carlo, polymorph S3
spins  peak of m's variance (K)  maximum of smoothed C (K)  its height (k_B a spin)
480    0.46                      0.435                      1.26
1200   0.58                      0.406                      1.32
4480   0.55                      0.285                      1.23
peak of m's variance for 8 sets of couplings drawn from the fit's errors, each cooled through half as many temperatures, 480 spins (K): 0.75, 1.07, 0.87, 0.58, 0.61, 0.46, 0.9, 1.09
their standard deviation (K): 0.23
m at the lowest temperature (0.0797 K), from the smallest cell to the largest: 0.925, 0.937, 0.933
the largest cell's strongest wavevector at the 28 temperatures below the peak: 0 0.5 0 at 28
its highest m there: 0.933

The lowest order after its own relaxation in r²SCAN+U+D4, polymorph S3
state         atoms  volume (Å³ an atom)  space group  E (eV)        gap (eV)  moments (μB)
lowest order  34     13.47                P1           -46329.07267  3.369     V +0.80,+0.80,-0.79,-0.80,-0.80



Our DFT code, the lowest of the runs with spin–orbit coupling, polymorph S3. Fully relativistic potentials give this energy a zero of its own.
r²SCAN+U gives a shell that isn't half full too little orbital moment, in an f shell by several times, so its orbital and total moments here are unreliable
Magnetization: |M| = 0.9996 μB,  M = (+0.3881, -0.9073, +0.1592) μB
E sigma→0 (E₀):  -46309.011900 eV
--- Hubbard shell moments (per corrected site; Tr N in electrons; μ in μ_B) ---
  shell 0 (V): Tr N=2.7570  μ_S=(-0.3930, +0.9189, -0.1610)  μ_L=(+0.0093, -0.0214, +0.0022)  μ=(-0.3837, +0.8975, -0.1588)
  shell 1 (V): Tr N=2.7484  μ_S=(-0.3949, +0.9230, -0.1618)  μ_L=(+0.0102, -0.0243, +0.0020)  μ=(-0.3847, +0.8987, -0.1598)
  shell 2 (V): Tr N=2.7820  μ_S=(+0.3929, -0.9184, +0.1609)  μ_L=(-0.0096, +0.0227, -0.0009)  μ=(+0.3834, -0.8957, +0.1600)
  shell 3 (V): Tr N=2.7610  μ_S=(+0.3928, -0.9184, +0.1611)  μ_L=(-0.0057, +0.0213, -0.0101)  μ=(+0.3871, -0.8971, +0.1509)
  shell 4 (V): Tr N=2.7606  μ_S=(+0.3934, -0.9196, +0.1613)  μ_L=(-0.0065, +0.0224, -0.0107)  μ=(+0.3869, -0.8972, +0.1506)

Our DFT code, high-frequency dielectric tensor by linear response in HSE06, polymorph S3, and the hybrid's share of exact exchange
  2.379    0.003    0.004
  0.003    2.434    0.003
  0.004    0.003    2.387
3 / trace = 3 / 7.200 = 0.417

On the structure relaxed in r2SCAN+EpsX+D4, polymorph S3 (34 atoms, P1, 13.184 Å³ an atom). The gaps are between the points of a coarse k-mesh, and so are upper limits
method and order                E (eV)        gap (eV)  net moment (μB)  moments (μB)
r2SCAN+EpsX+D4, lowest order    -46316.22211  7.325     -1.0             V +0.77,+0.77,-0.76,-0.77,-0.77
r2SCAN+EpsX+D4, parallel spins  -46316.21366  7.225     5.0              V +0.77,+0.77,+0.76,+0.77,+0.77
HSE06+D4, lowest order          -46249.40173  3.409     -1.0             V +0.75,+0.75,-0.74,-0.75,-0.75

The lowest order's own cell after that relaxation, and its moments over 0.3 μB, polymorph S3
a =   4.9795  -0.0076   0.0039  (Å; length 4.980)
b =  -0.0787   9.1687  -0.0027  (Å; length 9.169)
c =  -0.9959  -4.5458   9.8192  (Å; length 10.866)
element  fractional position   moment (μB)
V        0.5220 0.2918 0.1166  +0.77
V        0.5467 0.4017 0.5880  +0.77
V        0.0161 0.5536 0.0630  -0.76
V        0.5690 0.8369 0.7679  -0.77
V        0.5420 0.9671 0.3995  -0.77

### Limits

An order is the lowest only among the collinear ones that were tried, and on the one state of the open shells that they started from. Any temperature is for classical spins with fitted couplings. For an open f shell that isn't half filled, those leave out the shell's large anisotropy, and the temperature is no prediction.

## Charges and bonding of Sr3V5F26 in polymorph S3

It is one ordered structure, in space group P1.

Bader's analysis divides space at the surfaces across which the electron density has no gradient, so that each nucleus has a basin. The basins were found in the density of all electrons, rebuilt from the projector-augmented waves, with the weights of Yu and Trinkle in critic2. The smooth valence density was then added up in them, since a grid can't resolve the cusps at the nuclei.

The cell has 34 atoms, and these vectors in Å, which fix the axes x, y and z and all fractional coordinates: a₁ = (4.9434, -0.0100, -0.0115); a₂ = (-0.0825, 9.2424, -0.0027); a₃ = (-1.0169, -4.5822, 9.7813). The density is that of r²SCAN+rVV10 in VASP at 600 eV, on a 5×3×3 mesh of k-points, and is tabulated on a grid of 72×144×160 points. A Hubbard U − J of 4.5 eV on the d shell of V is added, as calculated in VASP for this composition, chosen within the range tried to match HSE06's gap, and the structure is kept as it was relaxed, without a U and with the relaxation's own spins. The spins are in the lowest collinear order that was found for a cell of 34 atoms, with opposed sublattices.

```
       N       E                     dE             d eps       ncg     rms          rms(c)
DAV:   1     0.749592678852E+04    0.74959E+04   -0.13495E+05 17208   0.209E+03
DAV:   2     0.130725914955E+04   -0.61887E+04   -0.59923E+04 22131   0.121E+03
DAV:   3    -0.153934851959E+03   -0.14612E+04   -0.13630E+04 29673   0.614E+02
DAV:   4    -0.452310822046E+03   -0.29838E+03   -0.29143E+03 31437   0.350E+02
DAV:   5    -0.488868886229E+03   -0.36558E+02   -0.35912E+02 31419   0.105E+02
DAV:   6    -0.494427891383E+03   -0.55590E+01   -0.53783E+01 31437   0.436E+01    0.544E+01
DAV:   7    -0.321343609024E+03    0.17308E+03   -0.15636E+02 28287   0.819E+01    0.304E+01
DAV:   8    -0.312466995529E+03    0.88766E+01   -0.84002E+01 30195   0.616E+01    0.207E+01
DAV:   9    -0.314550883153E+03   -0.20839E+01   -0.89191E+00 30816   0.230E+01    0.200E+01
DAV:  10    -0.315423870287E+03   -0.87299E+00   -0.21316E+00 31050   0.118E+01    0.115E+01
DAV:  11    -0.315813260069E+03   -0.38939E+00   -0.91859E-01 29214   0.116E+01    0.352E+00
DAV:  12    -0.315912551787E+03   -0.99292E-01   -0.27350E-01 30879   0.512E+00    0.230E+00
DAV:  13    -0.315911619287E+03    0.93250E-03   -0.97177E-02 30321   0.477E+00    0.132E+00
DAV:  14    -0.315926046928E+03   -0.14428E-01   -0.24666E-02 30339   0.152E+00    0.861E-01
DAV:  15    -0.315925964788E+03    0.82140E-04   -0.13258E-02 29808   0.156E+00    0.304E-01
DAV:  16    -0.315927823205E+03   -0.18584E-02   -0.62457E-03 31464   0.615E-01    0.230E-01
DAV:  17    -0.315928529358E+03   -0.70615E-03   -0.14464E-03 31464   0.265E-01    0.213E-01
DAV:  18    -0.315929717819E+03   -0.11885E-02   -0.25750E-03 16857   0.267E-01    0.192E-01
DAV:  19    -0.315933211884E+03   -0.34941E-02   -0.26792E-02 30051   0.763E-01    0.176E-01
DAV:  20    -0.315934624918E+03   -0.14130E-02   -0.48676E-03 24786   0.340E-01    0.170E-01
DAV:  21    -0.315938429211E+03   -0.38043E-02   -0.45714E-02 29313   0.985E-01    0.151E-01
DAV:  22    -0.315943670289E+03   -0.52411E-02   -0.24364E-01 30420   0.230E+00    0.181E-01
DAV:  23    -0.315945153056E+03   -0.14828E-02   -0.48296E-03 30312   0.394E-01    0.143E-01
DAV:  24    -0.315945384455E+03   -0.23140E-03   -0.28152E-04 18270   0.148E-01    0.114E-01
DAV:  25    -0.315947879197E+03   -0.24947E-02   -0.13658E-01 29511   0.173E+00    0.134E-01
DAV:  26    -0.315948966581E+03   -0.10874E-02   -0.67584E-03 31455   0.373E-01    0.107E-01
DAV:  27    -0.315949076279E+03   -0.10970E-03   -0.28821E-04 16641   0.135E-01    0.877E-02
DAV:  28    -0.315949720148E+03   -0.64387E-03   -0.15429E-02 28764   0.588E-01    0.891E-02
DAV:  29    -0.315949903732E+03   -0.18358E-03   -0.10212E-03 20547   0.160E-01    0.804E-02
DAV:  30    -0.315949996109E+03   -0.92377E-04   -0.54072E-04 19737   0.109E-01    0.753E-02
DAV:  31    -0.315950234556E+03   -0.23845E-03   -0.58597E-03 20385   0.340E-01    0.677E-02
DAV:  32    -0.315950400252E+03   -0.16570E-03   -0.25486E-03 25956   0.219E-01    0.555E-02
DAV:  33    -0.315950439021E+03   -0.38770E-04   -0.17163E-04 15372   0.735E-02    0.511E-02
DAV:  34    -0.315950464242E+03   -0.25221E-04   -0.52762E-04 15300   0.151E-01    0.429E-02
DAV:  35    -0.315950620430E+03   -0.15619E-03   -0.83194E-03 23877   0.416E-01    0.411E-02
DAV:  36    -0.315950704631E+03   -0.84201E-04   -0.98789E-04 22212   0.141E-01    0.382E-02
DAV:  37    -0.315950729366E+03   -0.24735E-04   -0.27159E-04 15984   0.860E-02    0.347E-02
DAV:  38    -0.315950790253E+03   -0.60887E-04   -0.35589E-03 23841   0.272E-01    0.396E-02
DAV:  39    -0.315950866364E+03   -0.76111E-04   -0.10065E-03 22698   0.148E-01    0.500E-02
DAV:  40    -0.315950893881E+03   -0.27517E-04   -0.32746E-04 14436   0.928E-02    0.481E-02
DAV:  41    -0.315950928591E+03   -0.34710E-04   -0.57897E-04 13833   0.138E-01    0.304E-02
DAV:  42    -0.315950949482E+03   -0.20891E-04   -0.54239E-04 17703   0.115E-01    0.204E-02
DAV:  43    -0.315950968171E+03   -0.18690E-04   -0.40941E-04 15921   0.105E-01    0.140E-02
DAV:  44    -0.315950978652E+03   -0.10480E-04   -0.17236E-04 14634   0.687E-02    0.963E-03
DAV:  45    -0.315950982418E+03   -0.37668E-05   -0.53337E-05 13635   0.477E-02
   1 F= -.31595098E+03 E0= -.31595098E+03  d E =-.374372E-14  mag=    -1.0000
```

This is critic2's table, with the atoms in order of atomic number. Volumes are in bohr³, each of 0.14818 Å³. The last column has the valence electrons in each basin, and the columns cp, ncp and mult, which label the sites, aren't used. Nor are Pop and Lap, the sums of the whole density and its Laplacian, which the cusps spoil.

```
* Integrated atomic properties
# Integrable properties 1 to 4
# Id   cp   ncp   Name  Z   mult     Volume            Pop             Lap          electrons
  1    1    1      F    9   --   9.45224092E+01  9.62982960E+00  5.64952401E-01  7.66859558E+00
  2    2    2      F    9   --   9.95421678E+01  9.62303756E+00 -1.37626496E-01  7.67937916E+00
  3    3    3      F    9   --   9.46419301E+01  9.63772144E+00 -2.99644268E-01  7.69012618E+00
  4    4    4      F    9   --   9.95301966E+01  9.67830736E+00 -5.69417662E-01  7.64897967E+00
  5    5    5      F    9   --   9.39249037E+01  9.80197534E+00 -2.23942525E-01  7.72576179E+00
  6    6    6      F    9   --   9.47098358E+01  9.72836217E+00 -1.08987921E+00  7.70533640E+00
  7    7    7      F    9   --   8.56277100E+01  9.66548889E+00  1.58361865E+00  7.67505105E+00
  8    8    8      F    9   --   9.57606956E+01  9.65748183E+00 -4.12274051E-01  7.68465586E+00
  9    9    9      F    9   --   8.89589931E+01  9.73547760E+00 -1.85894983E-01  7.75410447E+00
  10   10   10     F    9   --   9.57935102E+01  9.60683553E+00  1.37914603E-01  7.64943383E+00
  11   11   11     F    9   --   9.55860248E+01  9.63596878E+00  2.57572461E-01  7.67740937E+00
  12   12   12     F    9   --   8.95734282E+01  9.70422585E+00 -2.62577314E-01  7.73795845E+00
  13   13   13     F    9   --   9.59781077E+01  9.74684015E+00 -4.10132122E-01  7.65933626E+00
  14   14   14     F    9   --   1.00292966E+02  9.61915321E+00  3.04106077E-01  7.65248529E+00
  15   15   15     F    9   --   9.77000215E+01  9.63436128E+00  5.67006536E-01  7.69874756E+00
  16   16   16     F    9   --   9.45018141E+01  9.59757527E+00 -6.00365400E-01  7.65755869E+00
  17   17   17     F    9   --   9.26722049E+01  9.65994582E+00 -2.02271879E-01  7.67921258E+00
  18   18   18     F    9   --   8.29855871E+01  9.62680156E+00 -1.47194484E-01  7.68462112E+00
  19   19   19     F    9   --   9.67845028E+01  9.71341823E+00  2.59174977E-01  7.71072182E+00
  20   20   20     F    9   --   8.86486225E+01  9.75399859E+00 -3.34570207E-01  7.75171419E+00
  21   21   21     F    9   --   1.01803659E+02  9.61694745E+00 -2.73070126E-02  7.65297461E+00
  22   22   22     F    9   --   8.25390092E+01  9.66521082E+00 -1.55022123E-01  7.69045977E+00
  23   23   23     F    9   --   9.22956959E+01  9.64467015E+00 -5.05257935E-01  7.68841439E+00
  24   24   24     F    9   --   9.93016510E+01  9.65140727E+00  1.35620055E+00  7.71125597E+00
  25   25   25     F    9   --   1.03602842E+02  9.65069786E+00  5.22491084E-01  7.71358334E+00
  26   26   26     F    9   --   1.00877822E+02  9.69096244E+00 -2.66979521E-02  7.71721456E+00
  27   27   27     V    23  --   4.34430107E+01  2.01304735E+01  1.32541345E-01  1.04642190E+01
  28   28   28     V    23  --   4.35975025E+01  1.99681448E+01 -4.20517753E-01  1.04591476E+01
  29   29   29     V    23  --   4.36656629E+01  2.26642617E+01 -1.68215068E-01  1.04861367E+01
  30   30   30     V    23  --   4.32918270E+01  2.09102207E+01 -3.18831911E-01  1.04700588E+01
  31   31   31     V    23  --   4.35334611E+01  1.96485853E+01 -1.71755783E-01  1.04703478E+01
  32   32   32     Sr   38  --   1.14825199E+02  3.50402075E+01  1.24061658E+00  8.22516087E+00
  33   33   33     Sr   38  --   1.13221965E+02  3.66357018E+01 -1.62041655E+00  8.22422944E+00
  34   34   34     Sr   38  --   1.10856062E+02  3.53877733E+01  1.36361742E+00  8.23561707E+00
------------------------------------------------------------------------------------------------
  Sum                            3.01459100E+03  4.61762071E+02  8.54649684E-13  2.77000009E+02
```

critic2 took 3.8 s, reading the grids included, with 16 threads (Intel(R) Xeon(R) Processor).

The basins hold 277.000 of the cell's 277 valence electrons, and fill 446.72 of its 446.72 Å³. An atom's charge is the valence count that the calculation gives it, less the electrons N in its basin. Its radius is that of a sphere of the basin's volume.

The moments are sums of VASP's spin density in soft-edged spheres round the atoms, as large as can be without overlapping (radii V 0.80 Å). They miss the spin between the spheres, so they can lie below VASP's projected moments.

| Site | Atoms | Fractional position | Valence | N | Charge (e) | Volume (Å³) | Radius (Å) | Moment in a sphere (μB) |
| --- | --- | --- | --- | --- | --- | --- | --- | --- |
| Sr1 | 1 | 0.072 0.147 0.722 | 10 | 8.225 | +1.775 | 17.02 | 1.60 | 0.00 |
| Sr2 | 1 | 0.042 0.654 0.448 | 10 | 8.224 | +1.776 | 16.78 | 1.59 | 0.00 |
| Sr3 | 1 | 0.052 0.936 0.088 | 10 | 8.236 | +1.764 | 16.43 | 1.58 | 0.00 |
| V1 | 1 | 0.519 0.292 0.118 | 13 | 10.464 | +2.536 | 6.44 | 1.15 | +0.79 |
| V2 | 1 | 0.547 0.401 0.588 | 13 | 10.459 | +2.541 | 6.46 | 1.16 | +0.79 |
| V3 | 1 | 0.012 0.554 0.062 | 13 | 10.486 | +2.514 | 6.47 | 1.16 | -0.78 |
| V4 | 1 | 0.566 0.834 0.767 | 13 | 10.470 | +2.530 | 6.42 | 1.15 | -0.79 |
| V5 | 1 | 0.547 0.968 0.399 | 13 | 10.470 | +2.530 | 6.45 | 1.15 | -0.79 |
| F1 | 1 | 0.435 0.884 0.928 | 7 | 7.669 | -0.669 | 14.01 | 1.50 | +0.02 |
| F2 | 1 | 0.340 0.184 0.193 | 7 | 7.679 | -0.679 | 14.75 | 1.52 | +0.02 |
| F3 | 1 | 0.217 0.996 0.325 | 7 | 7.690 | -0.690 | 14.02 | 1.50 | -0.02 |
| F4 | 1 | 0.794 0.662 0.995 | 7 | 7.649 | -0.649 | 14.75 | 1.52 | -0.01 |
| F5 | 1 | 0.712 0.397 0.026 | 7 | 7.726 | -0.726 | 13.92 | 1.49 | 0.00 |
| F6 | 1 | 0.685 0.035 0.794 | 7 | 7.705 | -0.705 | 14.03 | 1.50 | -0.01 |
| F7 | 1 | 0.904 0.662 0.228 | 7 | 7.675 | -0.675 | 12.69 | 1.45 | +0.02 |
| F8 | 1 | 0.898 0.811 0.842 | 7 | 7.685 | -0.685 | 14.19 | 1.50 | -0.01 |
| F9 | 1 | 0.224 0.864 0.686 | 7 | 7.754 | -0.754 | 13.18 | 1.47 | -0.01 |
| F10 | 1 | 0.851 0.488 0.567 | 7 | 7.649 | -0.649 | 14.20 | 1.50 | -0.03 |
| F11 | 1 | 0.283 0.704 0.096 | 7 | 7.677 | -0.677 | 14.16 | 1.50 | -0.02 |
| F12 | 1 | 0.240 0.449 0.160 | 7 | 7.738 | -0.738 | 13.27 | 1.47 | 0.00 |
| F13 | 1 | 0.238 0.318 0.612 | 7 | 7.659 | -0.659 | 14.22 | 1.50 | -0.03 |
| F14 | 1 | 0.713 0.423 0.273 | 7 | 7.652 | -0.652 | 14.86 | 1.53 | -0.03 |
| F15 | 1 | 0.783 0.149 0.079 | 7 | 7.699 | -0.699 | 14.48 | 1.51 | +0.01 |
| F16 | 1 | 0.687 0.940 0.246 | 7 | 7.658 | -0.658 | 14.00 | 1.50 | +0.03 |
| F17 | 1 | 0.308 0.184 0.959 | 7 | 7.679 | -0.679 | 13.73 | 1.49 | -0.02 |
| F18 | 1 | 0.661 0.756 0.596 | 7 | 7.685 | -0.685 | 12.30 | 1.43 | +0.02 |
| F19 | 1 | 0.637 0.200 0.454 | 7 | 7.711 | -0.711 | 14.34 | 1.51 | 0.00 |
| F20 | 1 | 0.886 0.942 0.486 | 7 | 7.752 | -0.752 | 13.14 | 1.46 | -0.01 |
| F21 | 1 | 0.146 0.422 0.911 | 7 | 7.653 | -0.653 | 15.09 | 1.53 | +0.03 |
| F22 | 1 | 0.438 0.043 0.568 | 7 | 7.691 | -0.691 | 12.23 | 1.43 | +0.02 |
| F23 | 1 | 0.439 0.766 0.369 | 7 | 7.688 | -0.688 | 13.68 | 1.48 | -0.01 |
| F24 | 1 | 0.465 0.609 0.722 | 7 | 7.711 | -0.711 | 14.72 | 1.52 | 0.00 |
| F25 | 1 | 0.727 0.343 0.716 | 7 | 7.714 | -0.714 | 15.35 | 1.54 | +0.02 |
| F26 | 1 | 0.349 0.454 0.460 | 7 | 7.717 | -0.717 | 14.95 | 1.53 | +0.02 |

For an error bar the charges were found again in r²SCAN+U with lighter settings: 500 eV, a 2×1×1 mesh, a grid of 60×120×128 points and no rVV10.

```
* Integrated atomic properties
# Integrable properties 1 to 4
# Id   cp   ncp   Name  Z   mult     Volume            Pop             Lap          electrons
  1    1    1      F    9   --   9.43594375E+01  9.76114846E+00  2.91049104E+00  7.66499737E+00
  2    2    2      F    9   --   9.95387951E+01  9.60305608E+00 -3.40790302E+00  7.67778405E+00
  3    3    3      F    9   --   9.45019755E+01  9.70006058E+00 -2.90012633E-01  7.68893357E+00
  4    4    4      F    9   --   9.96233677E+01  9.53056374E+00  7.62339916E-01  7.64665905E+00
  5    5    5      F    9   --   9.41198744E+01  9.63441538E+00  6.12544754E-01  7.72635554E+00
  6    6    6      F    9   --   9.46809091E+01  9.67785981E+00 -2.63008438E+00  7.70400340E+00
  7    7    7      F    9   --   8.54371122E+01  9.67848624E+00  9.82491542E-01  7.67259337E+00
  8    8    8      F    9   --   9.56295608E+01  9.67360615E+00 -1.58308003E-01  7.68386084E+00
  9    9    9      F    9   --   8.89460628E+01  9.65881803E+00  3.27038170E-01  7.75394437E+00
  10   10   10     F    9   --   9.57480530E+01  9.64325385E+00  9.49596947E-01  7.64720056E+00
  11   11   11     F    9   --   9.55452610E+01  9.70710079E+00 -2.32148891E+00  7.67596821E+00
  12   12   12     F    9   --   8.96135907E+01  9.61713105E+00  1.16281319E-01  7.73831822E+00
  13   13   13     F    9   --   9.60725067E+01  9.64534341E+00 -1.26661179E+00  7.65773396E+00
  14   14   14     F    9   --   1.00059832E+02  9.82140768E+00 -6.49998131E-02  7.64953226E+00
  15   15   15     F    9   --   9.77277350E+01  9.94293582E+00  2.13158583E-01  7.69786172E+00
  16   16   16     F    9   --   9.44641427E+01  9.58327811E+00 -7.30639086E-01  7.65459648E+00
  17   17   17     F    9   --   9.25811060E+01  9.57190967E+00  6.78327291E-02  7.67675751E+00
  18   18   18     F    9   --   8.28186525E+01  9.58260261E+00 -5.24593545E-01  7.68164053E+00
  19   19   19     F    9   --   9.68826215E+01  9.97131068E+00  1.49042605E+00  7.71050689E+00
  20   20   20     F    9   --   8.86377928E+01  1.00162219E+01  1.35273424E-01  7.75138468E+00
  21   21   21     F    9   --   1.01511840E+02  9.61190722E+00  5.69666800E-01  7.64995187E+00
  22   22   22     F    9   --   8.23863256E+01  9.65874012E+00  6.60357499E-01  7.68794161E+00
  23   23   23     F    9   --   9.24243995E+01  9.65840758E+00  1.96751036E+00  7.68692120E+00
  24   24   24     F    9   --   9.94059731E+01  9.67829663E+00 -2.84466663E+00  7.71139672E+00
  25   25   25     F    9   --   1.03393131E+02  9.63113670E+00  4.91249102E-01  7.71189542E+00
  26   26   26     F    9   --   1.00799227E+02  9.74450841E+00 -1.20702829E+00  7.71594881E+00
  27   27   27     V    23  --   4.35736488E+01  2.57771082E+01  3.76327165E-01  1.04724652E+01
  28   28   28     V    23  --   4.37380286E+01  2.07250406E+01  1.27461119E+00  1.04670708E+01
  29   29   29     V    23  --   4.38229766E+01  1.96898588E+01 -7.52824493E-02  1.04946044E+01
  30   30   30     V    23  --   4.33758641E+01  2.47294193E+01  2.07989829E+00  1.04778902E+01
  31   31   31     V    23  --   4.36290593E+01  2.26195821E+01 -7.00361992E-01  1.04782859E+01
  32   32   32     Sr   38  --   1.15038549E+02  3.45398940E+01  9.93944183E-01  8.22520849E+00
  33   33   33     Sr   38  --   1.13347282E+02  3.45045849E+01 -1.40199737E+00  8.22400953E+00
  34   34   34     Sr   38  --   1.11156307E+02  3.57863357E+01  6.42938850E-01  8.23578529E+00
------------------------------------------------------------------------------------------------
  Sum                            3.01459100E+03  4.70375330E+02 -7.02771175E-13  2.77000008E+02
```

critic2 took 1.8 s, reading the grids included, with 16 threads (Intel(R) Xeon(R) Processor).

Then they were found with those settings in the hybrid HSE06, with no U.

```
       N       E                     dE             d eps       ncg     rms          rms(c)
DAV:   1    -0.283995158728E+03   -0.28400E+03   -0.35904E+00  2040   0.159E+01    0.315E+00
DAV:   2    -0.283987515448E+03    0.76433E-02   -0.26947E-01  2880   0.353E+00    0.552E+00
DAV:   3    -0.283984957442E+03    0.25580E-02   -0.37735E-02  2760   0.167E+00    0.452E+00
DAV:   4    -0.283985257747E+03   -0.30031E-03   -0.44626E-03  1920   0.410E-01    0.349E+00
DAV:   5    -0.283983734081E+03    0.15237E-02   -0.20431E-03  1680   0.499E-01    0.266E+00
DAV:   6    -0.283983228529E+03    0.50555E-03   -0.12416E-03  1080   0.275E-01    0.202E+00
DAV:   7    -0.283983055340E+03    0.17319E-03   -0.14974E-03  1230   0.224E-01    0.156E+00
DAV:   8    -0.283982986593E+03    0.68747E-04   -0.81188E-04  1080   0.204E-01    0.119E+00
DAV:   9    -0.283982993779E+03   -0.71859E-05   -0.80566E-04  1140   0.199E-01    0.911E-01
DAV:  10    -0.283983034159E+03   -0.40380E-04   -0.69029E-04  1200   0.184E-01    0.699E-01
DAV:  11    -0.283983091769E+03   -0.57610E-04   -0.67275E-04  1200   0.171E-01    0.537E-01
DAV:  12    -0.283983135336E+03   -0.43567E-04   -0.43904E-04  1080   0.159E-01    0.414E-01
DAV:  13    -0.283983171482E+03   -0.36147E-04   -0.37048E-04  1080   0.145E-01    0.320E-01
DAV:  14    -0.283983199426E+03   -0.27944E-04   -0.29243E-04  1080   0.135E-01
   1 F= -.28398320E+03 E0= -.28398320E+03  d E =-.401266E-22  mag=    -1.0000
```

```
* Integrated atomic properties
# Integrable properties 1 to 4
# Id   cp   ncp   Name  Z   mult     Volume            Pop             Lap          electrons
  1    1    1      F    9   --   9.42985893E+01  9.75587657E+00  2.59365309E+00  7.65976978E+00
  2    2    2      F    9   --   9.93967708E+01  9.59558116E+00 -2.93015553E+00  7.67019332E+00
  3    3    3      F    9   --   9.44620378E+01  9.69358787E+00 -3.39646259E-01  7.68264532E+00
  4    4    4      F    9   --   9.94474086E+01  9.52184719E+00  8.10729237E-01  7.63789561E+00
  5    5    5      F    9   --   9.40292299E+01  9.62888020E+00  6.14094995E-01  7.72056146E+00
  6    6    6      F    9   --   9.45825651E+01  9.67119276E+00 -2.89030431E+00  7.69732006E+00
  7    7    7      F    9   --   8.54257579E+01  9.67342936E+00  9.58043250E-01  7.66755900E+00
  8    8    8      F    9   --   9.55822626E+01  9.66651629E+00 -2.12396298E-01  7.67682685E+00
  9    9    9      F    9   --   8.88968887E+01  9.65735003E+00  2.81316410E-01  7.75248156E+00
  10   10   10     F    9   --   9.56341913E+01  9.63692532E+00  9.85177764E-01  7.64070269E+00
  11   11   11     F    9   --   9.54142073E+01  9.69949711E+00 -2.33255018E+00  7.66845925E+00
  12   12   12     F    9   --   8.94989137E+01  9.61246462E+00  1.38142490E-01  7.73337763E+00
  13   13   13     F    9   --   9.59323387E+01  9.63977439E+00 -1.20191039E+00  7.65199410E+00
  14   14   14     F    9   --   1.00048275E+02  9.81461468E+00 -5.15201501E-02  7.64270048E+00
  15   15   15     F    9   --   9.75944601E+01  9.93596066E+00  2.17328992E-01  7.69097587E+00
  16   16   16     F    9   --   9.43824271E+01  9.57714710E+00 -7.53292409E-01  7.64869171E+00
  17   17   17     F    9   --   9.25711525E+01  9.56692743E+00  1.27531910E-02  7.67164663E+00
  18   18   18     F    9   --   8.27611414E+01  9.57721360E+00 -4.80011041E-01  7.67620901E+00
  19   19   19     F    9   --   9.68746893E+01  9.96369864E+00  1.51076493E+00  7.70290535E+00
  20   20   20     F    9   --   8.85939120E+01  1.00145785E+01  7.53662843E-02  7.74997937E+00
  21   21   21     F    9   --   1.01520861E+02  9.60520443E+00  5.91589676E-01  7.64316115E+00
  22   22   22     F    9   --   8.23118206E+01  9.65325472E+00  6.84906820E-01  7.68262300E+00
  23   23   23     F    9   --   9.23302006E+01  9.65087758E+00  1.84352130E+00  7.67952506E+00
  24   24   24     F    9   --   9.93539438E+01  9.67115509E+00 -2.45507036E+00  7.70409485E+00
  25   25   25     F    9   --   1.03309544E+02  9.62627791E+00  5.80531648E-01  7.70691131E+00
  26   26   26     F    9   --   1.00733906E+02  9.74028847E+00 -1.18501486E+00  7.71162674E+00
  27   27   27     V    23  --   4.40510826E+01  2.58147017E+01  3.87043296E-01  1.05095591E+01
  28   28   28     V    23  --   4.42230849E+01  2.07623803E+01  1.07943898E+00  1.05040691E+01
  29   29   29     V    23  --   4.43111506E+01  1.97274740E+01 -1.35741871E-01  1.05320248E+01
  30   30   30     V    23  --   4.38501754E+01  2.47670121E+01  2.14712715E+00  1.05152326E+01
  31   31   31     V    23  --   4.40999321E+01  2.26574490E+01 -6.95235212E-01  1.05158967E+01
  32   32   32     Sr   38  --   1.14912181E+02  3.45287255E+01  9.07801400E-01  8.21446495E+00
  33   33   33     Sr   38  --   1.13197704E+02  3.44933391E+01 -1.34582557E+00  8.21323265E+00
  34   34   34     Sr   38  --   1.10958195E+02  3.57746271E+01  5.89343530E-01  8.22469074E+00
------------------------------------------------------------------------------------------------
  Sum                            3.01459100E+03  4.70375830E+02 -5.99242878E-12  2.77000008E+02
```

The error bar is the root of the sum of the squares of the two changes in each element's mean. It covers the settings and the choice between these two functionals, and not the choice of how to divide space.

| Element | First run (e) | Lighter settings (e) | HSE06 (e) | ± |
| --- | --- | --- | --- | --- |
| Sr | +1.772 | +1.772 | +1.783 | 0.011 |
| V | +2.530 | +2.522 | +2.485 | 0.038 |
| F | -0.691 | -0.689 | -0.683 | 0.006 |

Hirshfeld's rule divides space otherwise. It shares the density at each point among the atoms in proportion to their free, neutral densities, and usually gives smaller charges. Here it was applied to the smooth valence density of the first run.

```
* Integrated atomic properties
# Integrable properties 1 to 4
# Id   cp   ncp   Name  Z   mult     Volume            Pop             Lap          electrons
  1    1    1      F    9   --   6.29455138E+01  9.12459860E+00 -2.13943965E+00  7.16397504E+00
  2    2    2      F    9   --   6.57709575E+01  9.14128894E+00 -2.02510685E+00  7.19802351E+00
  3    3    3      F    9   --   6.33489232E+01  9.15415688E+00 -2.05033069E+00  7.20694033E+00
  4    4    4      F    9   --   6.81986919E+01  9.21572110E+00 -1.92825241E+00  7.18694936E+00
  5    5    5      F    9   --   6.12239584E+01  9.25351930E+00 -2.29118123E+00  7.17826216E+00
  6    6    6      F    9   --   6.19816775E+01  9.21648815E+00 -2.15867317E+00  7.19395695E+00
  7    7    7      F    9   --   5.98626267E+01  9.16817979E+00 -2.11971087E+00  7.17817114E+00
  8    8    8      F    9   --   6.39558211E+01  9.17406007E+00 -2.04482546E+00  7.20165888E+00
  9    9    9      F    9   --   5.90603538E+01  9.19259488E+00 -2.29850212E+00  7.21157891E+00
  10   10   10     F    9   --   6.46300752E+01  9.12966726E+00 -2.01713891E+00  7.17284123E+00
  11   11   11     F    9   --   6.49592026E+01  9.15539155E+00 -2.01454592E+00  7.19726790E+00
  12   12   12     F    9   --   5.87700108E+01  9.14295497E+00 -2.34269479E+00  7.17762253E+00
  13   13   13     F    9   --   6.45493149E+01  9.26569318E+00 -2.05012652E+00  7.17867903E+00
  14   14   14     F    9   --   6.55504891E+01  9.13545329E+00 -2.05839585E+00  7.16935916E+00
  15   15   15     F    9   --   6.32783780E+01  9.13878669E+00 -2.10078793E+00  7.20350578E+00
  16   16   16     F    9   --   6.31184387E+01  9.10259816E+00 -2.09759543E+00  7.16316462E+00
  17   17   17     F    9   --   6.17462898E+01  9.15894331E+00 -2.13182164E+00  7.17880389E+00
  18   18   18     F    9   --   5.74773647E+01  9.11179661E+00 -2.19792864E+00  7.17016457E+00
  19   19   19     F    9   --   6.24321268E+01  9.17287387E+00 -2.25760078E+00  7.17112583E+00
  20   20   20     F    9   --   5.92154357E+01  9.21466238E+00 -2.28876384E+00  7.21274571E+00
  21   21   21     F    9   --   6.69432787E+01  9.13399956E+00 -2.04202296E+00  7.17051164E+00
  22   22   22     F    9   --   5.73770767E+01  9.15240486E+00 -2.20112772E+00  7.17816054E+00
  23   23   23     F    9   --   6.23096780E+01  9.14328392E+00 -2.10947454E+00  7.18760981E+00
  24   24   24     F    9   --   6.42623957E+01  9.11050907E+00 -2.24779068E+00  7.17130749E+00
  25   25   25     F    9   --   6.67691979E+01  9.16120882E+00 -2.04866226E+00  7.22455025E+00
  26   26   26     F    9   --   6.55730962E+01  9.20060035E+00 -2.06204521E+00  7.22718111E+00
  27   27   27     V    23  --   1.42053640E+02  2.19621127E+01  7.35833081E+00  1.22920014E+01
  28   28   28     V    23  --   1.49719345E+02  2.18065082E+01  7.40552610E+00  1.22936591E+01
  29   29   29     V    23  --   1.44053054E+02  2.44875347E+01  7.26711527E+00  1.23049715E+01
  30   30   30     V    23  --   1.33154400E+02  2.27432536E+01  7.27424240E+00  1.22986934E+01
  31   31   31     V    23  --   1.32794645E+02  2.14824931E+01  7.32998443E+00  1.22999717E+01
  32   32   32     Sr   38  --   2.26297256E+02  3.63471341E+01  6.17191558E+00  9.53394326E+00
  33   33   33     Sr   38  --   2.20532459E+02  3.79553291E+01  6.24486656E+00  9.54571422E+00
  34   34   34     Sr   38  --   2.30675829E+02  3.67062697E+01  6.27256493E+00  9.55693719E+00
------------------------------------------------------------------------------------------------
  Sum                            3.01459100E+03  4.61762071E+02 -3.60831365E-11  2.77000009E+02
```

critic2 took 8.6 s, reading the grids included, with 16 threads (Intel(R) Xeon(R) Processor).

| Element | Valence | Mean N | Hirshfeld charge (e) | Bader charge (e) |
| --- | --- | --- | --- | --- |
| Sr | 10 | 9.545 | +0.455 | +1.772 |
| V | 13 | 12.298 | +0.702 | +2.530 |
| F | 7 | 7.187 | -0.187 | -0.691 |

The nominal charges are oxidation states that were assumed with the composition, and not calculated, so they need not be this structure's. Against them the mean Bader charges are Sr +1.77 for +2 (89%), V +2.53 for +4 (63%) and F -0.69 for -1 (69%).

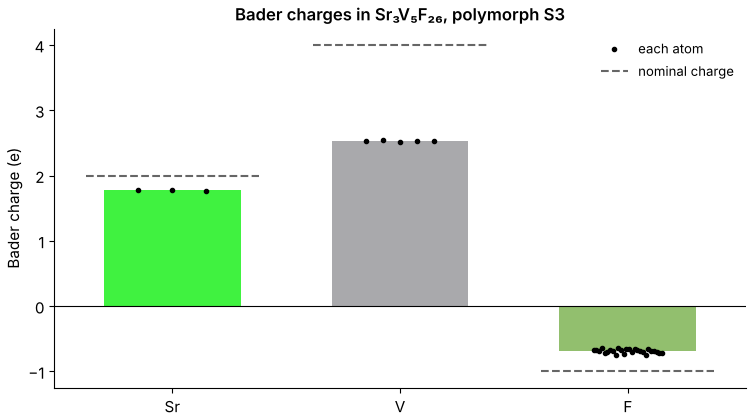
The Bader charge of each atom (dots) and each element's mean (bars), with the assumed nominal charges (dashed).

Neighbours are pairs with no third atom in the sphere that they span, and within 1.2 times either atom's nearest distance, with each distance scaled by the two covalent radii. A contact with under a fifth of the density of the densest one between the same elements is left out, as is one whose line dips twice. Along each pair's straight line the density of all electrons was interpolated, and its least value found. That lies close to the bond critical point of an unbent bond. It is low where closed shells touch, and higher where electrons are shared. Its place divides the distance into two radii.

| Pair | Distance (Å) | In the cell | Least density (e/Å³) | First radius (Å) | Second radius (Å) |
| --- | --- | --- | --- | --- | --- |
| V3–F21 | 1.769 | 1 | 1.020 | 0.90 | 0.87 |
| V2–F10 | 1.777 | 1 | 1.003 | 0.91 | 0.87 |
| V1–F14 | 1.780 | 1 | 0.993 | 0.91 | 0.87 |
| V5–F16 | 1.781 | 1 | 0.987 | 0.91 | 0.87 |
| V3–F4 | 1.785 | 1 | 0.973 | 0.89 | 0.89 |
| V2–F13 | 1.787 | 1 | 0.975 | 0.91 | 0.88 |
| V4–F1 | 1.791 | 1 | 0.960 | 0.91 | 0.88 |
| V3–F7 | 1.796 | 1 | 0.951 | 0.92 | 0.88 |
| V4–F18 | 1.800 | 1 | 0.939 | 0.90 | 0.90 |
| V5–F22 | 1.805 | 1 | 0.923 | 0.90 | 0.90 |
| V1–F17 | 1.806 | 1 | 0.923 | 0.90 | 0.90 |
| V1–F2 | 1.806 | 1 | 0.909 | 0.90 | 0.90 |
| V3–F11 | 1.812 | 1 | 0.898 | 0.91 | 0.91 |
| V4–F8 | 1.812 | 1 | 0.894 | 0.91 | 0.91 |
| V5–F23 | 1.818 | 1 | 0.875 | 0.91 | 0.91 |
| V5–F3 | 1.819 | 1 | 0.875 | 0.91 | 0.91 |
| V1–F15 | 1.820 | 1 | 0.863 | 0.91 | 0.91 |
| V4–F6 | 1.836 | 1 | 0.830 | 0.92 | 0.92 |
| V2–F25 | 1.852 | 1 | 0.796 | 0.93 | 0.93 |
| V2–F26 | 1.858 | 1 | 0.780 | 0.93 | 0.93 |
| V2–F19 | 1.910 | 1 | 0.648 | 0.95 | 0.95 |
| V5–F20 | 1.910 | 1 | 0.670 | 0.95 | 0.95 |
| V4–F9 | 1.912 | 1 | 0.668 | 0.96 | 0.96 |
| V2–F24 | 1.937 | 1 | 0.599 | 0.97 | 0.97 |
| V1–F12 | 1.954 | 1 | 0.574 | 0.98 | 0.98 |
| V1–F5 | 1.955 | 1 | 0.571 | 0.98 | 0.98 |
| V3–F5 | 1.957 | 1 | 0.563 | 0.98 | 0.98 |
| V4–F24 | 1.969 | 1 | 0.548 | 0.98 | 0.98 |
| V5–F19 | 1.997 | 1 | 0.503 | 0.98 | 1.02 |
| V3–F12 | 2.006 | 1 | 0.495 | 0.98 | 1.02 |
| Sr3–F15 | 2.417 | 1 | 0.240 | 1.28 | 1.14 |
| Sr2–F26 | 2.438 | 1 | 0.234 | 1.29 | 1.15 |
| Sr3–F3 | 2.442 | 1 | 0.230 | 1.29 | 1.15 |
| Sr3–F2 | 2.450 | 1 | 0.223 | 1.30 | 1.15 |
| Sr2–F7 | 2.452 | 1 | 0.222 | 1.30 | 1.15 |
| Sr3–F8 | 2.461 | 1 | 0.220 | 1.30 | 1.16 |
| Sr3–F11 | 2.469 | 1 | 0.223 | 1.31 | 1.16 |
| Sr1–F22 | 2.493 | 1 | 0.197 | 1.32 | 1.17 |
| Sr1–F21 | 2.505 | 1 | 0.191 | 1.33 | 1.18 |
| Sr1–F6 | 2.506 | 1 | 0.196 | 1.33 | 1.18 |
| Sr1–F25 | 2.517 | 1 | 0.192 | 1.33 | 1.18 |
| Sr2–F18 | 2.518 | 1 | 0.184 | 1.33 | 1.18 |
| Sr1–F13 | 2.521 | 1 | 0.185 | 1.34 | 1.18 |
| Sr1–F20 | 2.531 | 1 | 0.189 | 1.34 | 1.19 |
| Sr2–F9 | 2.550 | 1 | 0.180 | 1.35 | 1.20 |
| Sr3–F4 | 2.564 | 1 | 0.176 | 1.36 | 1.21 |
| Sr2–F23 | 2.585 | 1 | 0.160 | 1.37 | 1.21 |
| Sr3–F16 | 2.591 | 1 | 0.151 | 1.37 | 1.22 |
| Sr2–F14 | 2.592 | 1 | 0.151 | 1.37 | 1.22 |
| Sr2–F10 | 2.598 | 1 | 0.151 | 1.38 | 1.22 |
| Sr1–F17 | 2.599 | 1 | 0.150 | 1.38 | 1.22 |
| Sr1–F9 | 2.606 | 1 | 0.156 | 1.38 | 1.22 |
| Sr3–F1 | 2.607 | 1 | 0.146 | 1.38 | 1.23 |
| Sr2–F20 | 2.658 | 1 | 0.137 | 1.41 | 1.25 |

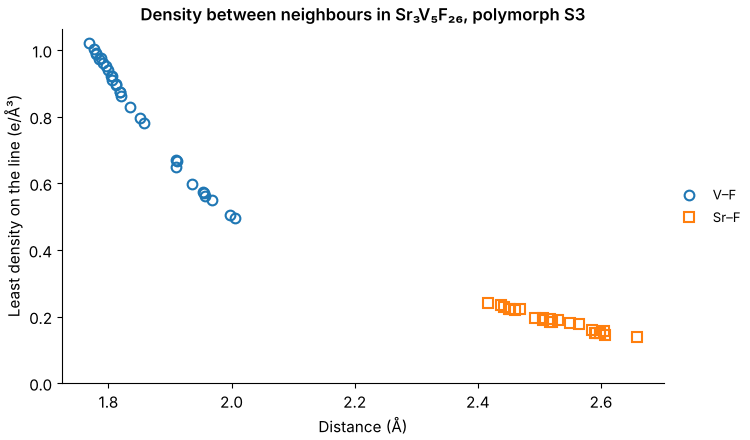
The least electron density on the straight line between each pair of neighbours, against their distance.

This is the density in e/Å³ along the densest contact of each pair of elements, against the share of the way from the first atom to the second.

| Share | V–F, 1.77 Å | Sr–F, 2.42 Å |
| --- | --- | --- |
| 0.15 | 19.1 | 19.9 |
| 0.20 | 12.3 | 5.57 |
| 0.25 | 8.74 | 3.15 |
| 0.30 | 5.36 | 2 |
| 0.35 | 3.08 | 1.18 |
| 0.40 | 1.81 | 0.673 |
| 0.45 | 1.21 | 0.389 |
| 0.50 | 1.02 | 0.262 |
| 0.55 | 1.12 | 0.245 |
| 0.60 | 1.48 | 0.328 |
| 0.65 | 2.15 | 0.545 |
| 0.70 | 3.23 | 1.01 |
| 0.75 | 4.96 | 1.96 |
| 0.80 | 7.47 | 3.81 |
| 0.85 | 10.7 | 7.15 |

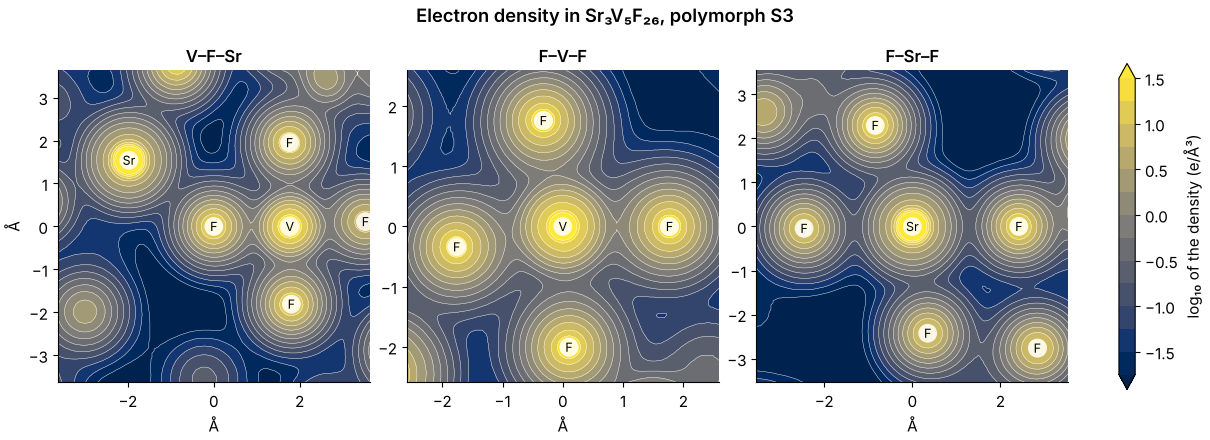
The density of all electrons in planes through V–F–Sr, F–V–F and F–Sr–F, with contours a quarter of a decade apart. Atoms within 0.35 Å of a plane are labelled.

The electron localisation function, ELF, is near 1 where electrons pair, 0.5 in a uniform gas, and near 0 between closed shells. It was found from the smooth valence orbitals, as the mean of the two spins', on a grid of 30×56×70 points, so it is only qualitative near a nucleus, and means nothing inside the cores. These are its values along the same lines.

| Share | V–F | Sr–F |
| --- | --- | --- |
| 0.25 | 0.80 | 0.88 |
| 0.30 | 0.79 | 0.88 |
| 0.35 | 0.67 | 0.85 |
| 0.40 | 0.42 | 0.67 |
| 0.45 | 0.22 | 0.30 |
| 0.50 | 0.19 | 0.07 |
| 0.55 | 0.36 | 0.07 |
| 0.60 | 0.62 | 0.23 |
| 0.65 | 0.77 | 0.54 |
| 0.70 | 0.81 | 0.76 |
| 0.75 | 0.79 | 0.83 |

| Pair | Mean ELF where the density is least |
| --- | --- |
| V–F | 0.17 |
| Sr–F | 0.05 |

Its maxima above 0.6 that lie over 0.45 Å from every nucleus mark bonding pairs, lone pairs, or the closed outer shell of an anion or a cation. One this close to a heavy atom can lie inside its core. In a void with almost no density the function is unreliable. Those over 0.5 Å beyond the nearest atom's covalent radius aren't listed. This is the highest beside each site.

| Nearest site | ELF | Fractional position | Distance (Å) | Next nearest | Its distance (Å) |
| --- | --- | --- | --- | --- | --- |
| Sr2 | 0.90 | 0.100 0.607 0.386 | 0.72 | F7 | 2.13 |
| Sr1 | 0.90 | 0.200 0.196 0.743 | 0.73 | F21 | 2.16 |
| Sr3 | 0.89 | 0.000 0.000 0.143 | 0.71 | F15 | 2.05 |
| F4 | 0.86 | 0.700 0.625 0.971 | 0.55 | V3 | 2.01 |
| F11 | 0.86 | 0.367 0.696 0.129 | 0.54 | V3 | 2.06 |
| F19 | 0.86 | 0.633 0.196 0.400 | 0.57 | V5 | 2.14 |
| F24 | 0.86 | 0.467 0.607 0.771 | 0.54 | V4 | 2.17 |
| F8 | 0.86 | 0.933 0.750 0.829 | 0.55 | V4 | 2.14 |
| F6 | 0.86 | 0.600 0.071 0.786 | 0.57 | V4 | 2.12 |
| F5 | 0.86 | 0.633 0.393 0.986 | 0.54 | V1 | 2.12 |
| F2 | 0.86 | 0.267 0.214 0.229 | 0.54 | V1 | 2.12 |
| F23 | 0.86 | 0.533 0.732 0.371 | 0.57 | V5 | 2.07 |
| F12 | 0.86 | 0.233 0.482 0.214 | 0.54 | V1 | 2.23 |
| F25 | 0.85 | 0.733 0.393 0.771 | 0.58 | V2 | 2.14 |
| F15 | 0.85 | 0.867 0.161 0.057 | 0.53 | V1 | 2.11 |
| F3 | 0.85 | 0.167 0.054 0.343 | 0.55 | V5 | 2.18 |
| F13 | 0.85 | 0.133 0.321 0.586 | 0.58 | F10 | 2.15 |
| F26 | 0.85 | 0.400 0.429 0.414 | 0.54 | V2 | 2.07 |
| F7 | 0.85 | 0.800 0.679 0.229 | 0.54 | V3 | 2.08 |
| F10 | 0.85 | 0.933 0.482 0.600 | 0.53 | V2 | 2.02 |
| F22 | 0.85 | 0.500 0.018 0.600 | 0.56 | V5 | 2.06 |
| F20 | 0.85 | 0.967 0.982 0.486 | 0.54 | V5 | 2.18 |
| F18 | 0.85 | 0.600 0.786 0.571 | 0.54 | V4 | 2.00 |
| F9 | 0.85 | 0.133 0.839 0.700 | 0.56 | F8 | 2.12 |
| F21 | 0.85 | 0.233 0.429 0.886 | 0.55 | V3 | 2.18 |
| F1 | 0.85 | 0.400 0.839 0.943 | 0.54 | V4 | 2.13 |
| F16 | 0.85 | 0.633 0.964 0.214 | 0.54 | V5 | 2.08 |
| F14 | 0.85 | 0.667 0.482 0.300 | 0.56 | V1 | 2.07 |
| F17 | 0.85 | 0.267 0.125 0.943 | 0.53 | V1 | 2.14 |
| V2 | 0.83 | 0.567 0.429 0.643 | 0.54 | F25 | 1.52 |
| V5 | 0.83 | 0.500 0.018 0.400 | 0.51 | F3 | 1.52 |
| V1 | 0.83 | 0.433 0.304 0.143 | 0.51 | F2 | 1.51 |
| V3 | 0.83 | 0.000 0.500 0.071 | 0.55 | F5 | 1.62 |
| V4 | 0.83 | 0.600 0.786 0.771 | 0.49 | F8 | 1.56 |

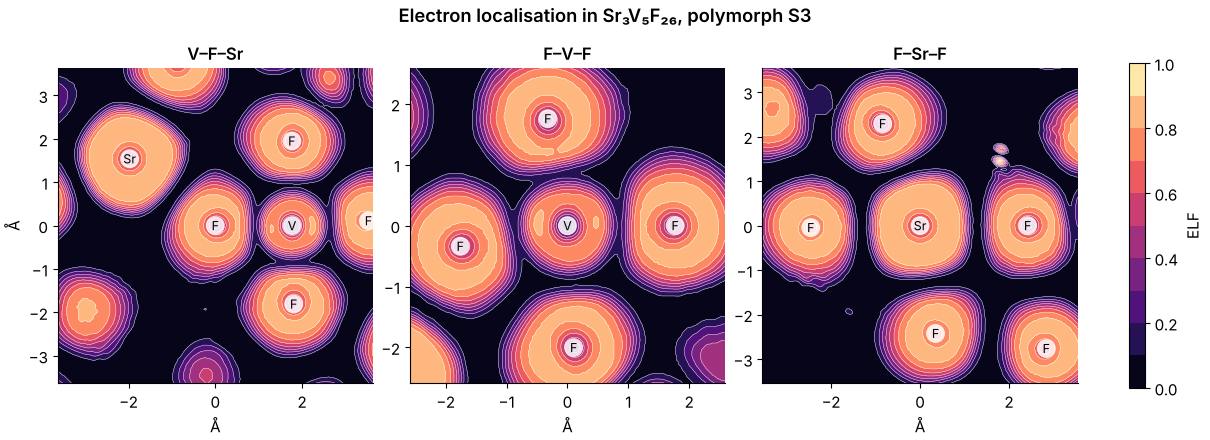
The electron localisation function of the valence electrons in planes through V–F–Sr, F–V–F and F–Sr–F. Atoms within 0.35 Å of a plane are labelled, and values inside their cores mean nothing. Any specks or ragged edges where the density is low are numerical noise.

VASP averages an electron's electrostatic energy in the smooth density over a small sphere round each nucleus. Between atoms of one element, a lower energy tends to bind the core electrons more tightly. It isn't a core level, which also feels exchange and correlation, and the true shape of the atom's own shells inside its sphere. So calculated core levels can split by more or less. These are VASP's values in eV, with the atoms in order of atomic number.

```
 average (electrostatic) potential at core
       1-120.5981       2-120.0735       3-119.7400       4-120.0094       5-120.5954
       6-120.1386       7-120.4371       8-119.9353       9-120.0013      10-120.3697
      11-119.9154      12-120.5513      13-120.3199      14-120.6185      15-120.1350
      16-120.5151      17-120.5035      18-120.5008      19-120.4602      20-119.8518
      21-120.7016      22-120.3129      23-120.0409      24-120.5220      25-119.5605
      26-119.6004      27-107.7477      28-107.5638      29-107.5368      30-107.6693
      31-107.5164      32 -62.1459      33 -62.1536      34 -61.8078
```

| Site | Energy at the core (eV) | Below the element's mean (eV) | Madelung potential of the Bader charges (V) | Of the nominal charges (V) |
| --- | --- | --- | --- | --- |
| Sr1 | -62.146 | +0.11 | -15.49 | -19.02 |
| Sr2 | -62.154 | +0.12 | -15.52 | -19.07 |
| Sr3 | -61.808 | -0.23 | -15.54 | -19.64 |
| V1 | -107.748 | +0.14 | -25.58 | -38.58 |
| V2 | -107.564 | -0.04 | -26.06 | -39.34 |
| V3 | -107.537 | -0.07 | -25.20 | -38.53 |
| V4 | -107.669 | +0.06 | -25.58 | -39.22 |
| V5 | -107.516 | -0.09 | -25.86 | -39.64 |
| F1 | -120.598 | +0.37 | +8.65 | +12.78 |
| F2 | -120.073 | -0.16 | +8.63 | +12.94 |
| F3 | -119.740 | -0.49 | +8.50 | +12.46 |
| F4 | -120.009 | -0.22 | +7.98 | +12.53 |
| F5 | -120.595 | +0.36 | +10.59 | +16.96 |
| F6 | -120.139 | -0.09 | +9.12 | +13.07 |
| F7 | -120.437 | +0.21 | +9.03 | +13.79 |
| F8 | -119.935 | -0.30 | +8.70 | +12.81 |
| F9 | -120.001 | -0.23 | +9.72 | +13.01 |
| F10 | -120.370 | +0.14 | +8.16 | +12.99 |
| F11 | -119.915 | -0.32 | +8.56 | +12.88 |
| F12 | -120.551 | +0.32 | +10.70 | +16.75 |
| F13 | -120.320 | +0.09 | +8.25 | +12.95 |
| F14 | -120.618 | +0.39 | +8.56 | +13.63 |
| F15 | -120.135 | -0.10 | +9.28 | +13.57 |
| F16 | -120.515 | +0.28 | +8.25 | +12.37 |
| F17 | -120.504 | +0.27 | +9.07 | +13.83 |
| F18 | -120.501 | +0.27 | +9.28 | +13.69 |
| F19 | -120.460 | +0.23 | +9.96 | +15.74 |
| F20 | -119.852 | -0.38 | +9.41 | +12.63 |
| F21 | -120.702 | +0.47 | +8.71 | +13.92 |
| F22 | -120.313 | +0.08 | +9.21 | +13.58 |
| F23 | -120.041 | -0.19 | +8.59 | +12.65 |
| F24 | -120.522 | +0.29 | +9.99 | +15.80 |
| F25 | -119.561 | -0.67 | +8.46 | +12.45 |
| F26 | -119.600 | -0.63 | +8.57 | +12.46 |

The Madelung potentials are Ewald sums over point charges at the other nuclei. A higher one binds electrons more tightly, but it leaves out the atom's own charge and the shapes of its neighbours, so it need not follow small shifts. Their energy, E = ½ Σ qV, is -8.37 eV per atom with the Bader charges and -18.37 with the nominal ones.

## Thermal expansion and heat capacity of polymorph S3

The phonons here are calculated in the learned interatomic potential that was used for the structure search.

A harmonic crystal doesn't expand. A real one does because its frequencies change with strain, so that straining it can lower the phonons' free energy at the cost of some elastic energy. Two routes are taken. The first expands to first order about the static structure, which gives every direction. The second finds the least of the free energy over several volumes, which also gives the bulk modulus against temperature, but it keeps the static shape of the cell at each volume. Neither includes the change of frequency that the phonons' own amplitudes bring.

### Polymorph S3

The structure (P1, 34 atoms) was taken from DFT and relaxed again in the learned potential, since phonons need a structure at rest in the forces that are used. Its volume went from 13.139 to 13.326 Å³ per atom, a change of 1.4%, and the furthest that an atom moved within the cell was 0.082 Å. The conventional cell is then a = 4.995, b = 9.226 and c = 10.892 Å, with α = 114.8°, β = 95.3° and γ = 90.4°.

The force constants come from moving each of the 34 atoms of the primitive cell by ±0.02 Å along three axes, in a supercell of 2856 atoms. On a mesh of 12×6×6 wave vectors, which avoids Γ, the frequencies reach 23.17 THz and average 9.24 THz. The lowest is 0.26 THz, so none is imaginary.

The mesh's modes are spread as follows, per atom of the crystal. Each mode is divided among the elements by their shares of its kinetic energy.

| Frequency (THz) | All | F | V | Sr |
| --- | --- | --- | --- | --- |
| 0.00 to 0.77 | 0.0057 | 0.0029 | 0.0014 | 0.0014 |
| 0.77 to 1.54 | 0.0609 | 0.0335 | 0.0134 | 0.0139 |
| 1.54 to 2.32 | 0.1537 | 0.0824 | 0.0252 | 0.0461 |
| 2.32 to 3.09 | 0.1761 | 0.0961 | 0.0228 | 0.0572 |
| 3.09 to 3.86 | 0.1913 | 0.1216 | 0.0213 | 0.0484 |
| 3.86 to 4.63 | 0.1929 | 0.1364 | 0.0209 | 0.0356 |
| 4.63 to 5.41 | 0.1846 | 0.1430 | 0.0163 | 0.0254 |
| 5.41 to 6.18 | 0.2132 | 0.1824 | 0.0152 | 0.0156 |
| 6.18 to 6.95 | 0.1453 | 0.1278 | 0.0117 | 0.0058 |
| 6.95 to 7.72 | 0.1454 | 0.1325 | 0.0087 | 0.0042 |
| 7.72 to 8.49 | 0.1200 | 0.1072 | 0.0110 | 0.0018 |
| 8.49 to 9.27 | 0.1992 | 0.1697 | 0.0267 | 0.0028 |
| 9.27 to 10.04 | 0.2119 | 0.1775 | 0.0310 | 0.0034 |
| 10.04 to 10.81 | 0.1174 | 0.0999 | 0.0161 | 0.0014 |
| 10.81 to 11.58 | 0.0881 | 0.0714 | 0.0164 | 0.0003 |
| 11.58 to 12.36 | 0.0295 | 0.0209 | 0.0086 | 0.0000 |
| 13.13 to 13.90 | 0.0245 | 0.0215 | 0.0030 | 0.0000 |
| 13.90 to 14.67 | 0.0810 | 0.0730 | 0.0079 | 0.0001 |
| 14.67 to 15.44 | 0.0709 | 0.0658 | 0.0050 | 0.0001 |
| 15.44 to 16.22 | 0.0294 | 0.0285 | 0.0009 | 0.0000 |
| 16.22 to 16.99 | 0.0208 | 0.0138 | 0.0070 | 0.0000 |
| 16.99 to 17.76 | 0.0867 | 0.0593 | 0.0274 | 0.0001 |
| 17.76 to 18.53 | 0.0908 | 0.0636 | 0.0270 | 0.0002 |
| 18.53 to 19.31 | 0.0556 | 0.0386 | 0.0168 | 0.0001 |
| 19.31 to 20.08 | 0.1208 | 0.0974 | 0.0232 | 0.0002 |
| 20.08 to 20.85 | 0.0877 | 0.0675 | 0.0201 | 0.0002 |
| 20.85 to 21.62 | 0.0451 | 0.0303 | 0.0147 | 0.0001 |
| 21.62 to 22.40 | 0.0297 | 0.0174 | 0.0122 | 0.0001 |
| 22.40 to 23.17 | 0.0217 | 0.0124 | 0.0092 | 0.0000 |

#### Heat capacity and entropy

With x = hν/kT, a mode adds k·x²eˣ/(eˣ − 1)² to the heat capacity, k[x/(eˣ − 1) − ln(1 − e⁻ˣ)] to the entropy, and hν/2 + kT ln(1 − e⁻ˣ) to the free energy. These are averaged over the mesh, and given per atom. The mean square frequency is 120.25 THz², which corresponds to a Debye temperature of (h/k)·√(5⟨ν²⟩/3) = 679 K.

| T (K) | Free energy (meV) | Energy (meV) | Entropy (k) | Cv (k) | Cv (J/(g K)) |
| --- | --- | --- | --- | --- | --- |
| 0 | 57.31 | 57.31 | 0.0000 | 0.0000 | 0.0000 |
| 30 | 57.25 | 57.47 | 0.0867 | 0.2080 | 0.0581 |
| 40 | 57.14 | 57.71 | 0.1660 | 0.3525 | 0.0985 |
| 50 | 56.96 | 58.08 | 0.2609 | 0.5042 | 0.1409 |
| 75 | 56.10 | 59.57 | 0.5362 | 0.8732 | 0.2440 |
| 100 | 54.63 | 61.81 | 0.8328 | 1.1950 | 0.3340 |
| 125 | 52.52 | 64.68 | 1.1292 | 1.4629 | 0.4088 |
| 150 | 49.77 | 68.08 | 1.4161 | 1.6849 | 0.4709 |
| 200 | 42.50 | 76.11 | 1.9503 | 2.0243 | 0.5657 |
| 250 | 33.05 | 85.38 | 2.4291 | 2.2622 | 0.6322 |
| 300 | 21.64 | 95.51 | 2.8572 | 2.4303 | 0.6792 |
| 350 | 8.49 | 106.25 | 3.2414 | 2.5508 | 0.7129 |
| 400 | −6.24 | 117.44 | 3.5881 | 2.6388 | 0.7375 |
| 450 | −22.39 | 128.96 | 3.9028 | 2.7044 | 0.7558 |
| 500 | −39.83 | 140.72 | 4.1905 | 2.7543 | 0.7697 |
| 600 | −78.19 | 164.78 | 4.6992 | 2.8233 | 0.7890 |
| 700 | −120.62 | 189.31 | 5.1380 | 2.8673 | 0.8013 |
| 800 | −166.59 | 214.15 | 5.5229 | 2.8969 | 0.8096 |
| 900 | −215.68 | 239.21 | 5.8654 | 2.9177 | 0.8154 |
| 1000 | −267.58 | 264.42 | 6.1736 | 2.9329 | 0.8197 |

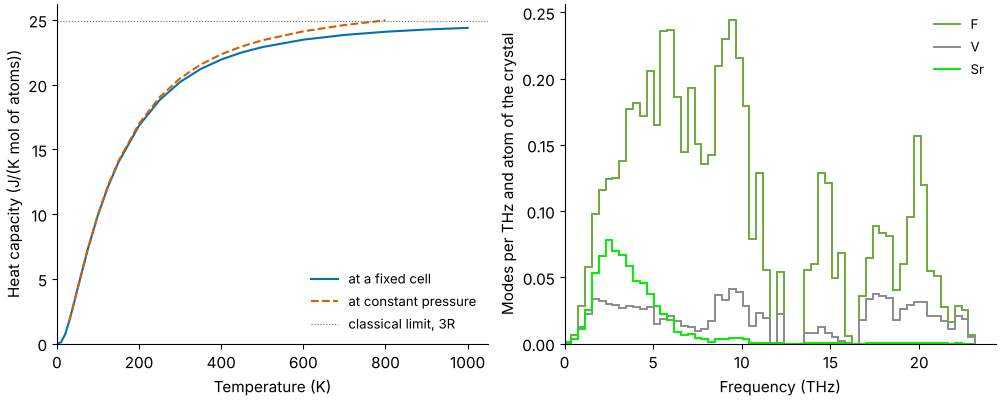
The lattice's heat capacity in S3 (left), and the density of the phonons from which it comes, divided among the elements by their shares of each mode's kinetic energy (right). The curve at constant pressure ends before the strain from warming passes 1.7% in the mean or 3% in one direction.

#### Stiffness

The cell was strained by ±0.6% in each of the six Voigt directions, with shears as engineering strains, and its atoms were relaxed each time. x, y and z are the Cartesian axes in which the conventional cell's unit vectors are a = (1.000, 0.000, 0.000), b = (−0.007, 1.000, 0.000), c = (−0.093, −0.420, 0.903). Stresses are in GPa, and positive in tension.

| Strain | xx | yy | zz | yz | xz | xy | Energy (meV/atom) | Largest shift (Å) |
| --- | --- | --- | --- | --- | --- | --- | --- | --- |
| +xx | 0.284 | 0.150 | 0.040 | −0.015 | −0.034 | −0.003 | 0.071 | 0.022 |
| −xx | −0.289 | −0.138 | −0.042 | 0.015 | 0.038 | 0.008 | 0.072 | 0.022 |
| +yy | 0.148 | 0.519 | 0.186 | 0.035 | −0.030 | −0.039 | 0.131 | 0.027 |
| −yy | −0.154 | −0.517 | −0.199 | −0.043 | 0.026 | 0.054 | 0.125 | 0.033 |
| +zz | 0.039 | 0.188 | 0.317 | −0.010 | 0.037 | −0.012 | 0.079 | 0.022 |
| −zz | −0.045 | −0.196 | −0.327 | 0.008 | −0.037 | 0.007 | 0.084 | 0.022 |
| +yz | −0.017 | 0.037 | −0.011 | 0.136 | 0.000 | 0.003 | 0.037 | 0.008 |
| −yz | 0.015 | −0.040 | 0.007 | −0.137 | 0.000 | −0.003 | 0.037 | 0.009 |
| +xz | −0.039 | −0.030 | 0.034 | 0.000 | 0.111 | −0.001 | 0.027 | 0.014 |
| −xz | 0.034 | 0.027 | −0.039 | 0.000 | −0.108 | 0.000 | 0.030 | 0.015 |
| +xy | −0.005 | −0.046 | −0.012 | 0.003 | 0.000 | 0.133 | 0.036 | 0.018 |
| −xy | 0.010 | 0.060 | 0.009 | −0.005 | 0.000 | −0.127 | 0.032 | 0.019 |

Each column of the stiffness is the difference between two such stresses over 0.012. So C₁₁ = (0.284 − (−0.289))/0.012 = 47.7 GPa. Making the matrix symmetric and giving it the relaxed structure's symmetry changes no entry by more than 0.6 GPa.

| C (GPa) | xx | yy | zz | yz | xz | xy |
| --- | --- | --- | --- | --- | --- | --- |
| xx | 47.7 | 24.6 | 6.9 | −2.5 | −6.0 | −1.1 |
| yy | 24.6 | 86.3 | 32.0 | 6.5 | −4.7 | −8.3 |
| zz | 6.9 | 32.0 | 53.6 | −1.6 | 6.1 | −1.7 |
| yz | −2.5 | 6.5 | −1.6 | 22.7 | 0.1 | 0.5 |
| xz | −6.0 | −4.7 | 6.1 | 0.1 | 18.3 | 0.0 |
| xy | −1.1 | −8.3 | −1.7 | 0.5 | 0.0 | 21.7 |

Its least eigenvalue is 14.2 GPa, so it resists every strain. Its inverse is the compliance S, and one over the sum of S's upper left nine entries is the static bulk modulus under even pressure, 28.4 GPa.

#### Grüneisen parameters

The force constants were calculated again in each of the twelve strained cells. A mode with eigenvector e and angular frequency ω then has γᵢ = −⟨e|∂D/∂εᵢ|e⟩/(2ω²) = −∂ln ω/∂εᵢ, where D is the dynamical matrix, and its volume parameter is the mean of γ along x, y and z. The optical modes at Γ are these. Modes within 0.005 THz share their mean. No separate long-range electric term is added to the phonons, so the splitting of longitudinal from transverse optical modes is missing at Γ and rough near it.

| Mode | THz | Mostly | γ xx | γ yy | γ zz | γ volume |
| --- | --- | --- | --- | --- | --- | --- |
| 4 | 1.41 | F 60% | 1.02 | 1.30 | 0.84 | 1.05 |
| 5 | 1.74 | F 53% | 1.72 | 2.12 | 2.96 | 2.27 |
| 6 | 2.00 | F 63% | 0.78 | −0.24 | 1.48 | 0.67 |
| 7 | 2.01 | F 55% | 0.78 | −0.24 | 1.48 | 0.67 |
| 8 | 2.23 | F 67% | 1.03 | 0.48 | 1.82 | 1.11 |
| 9 | 2.34 | F 77% | 1.34 | 1.33 | 1.73 | 1.47 |
| 10 | 2.54 | F 51% | −0.42 | 0.63 | 2.22 | 0.81 |
| 11 | 2.67 | F 53% | 2.46 | 1.60 | 2.93 | 2.33 |
| 12 | 2.72 | F 67% | 0.30 | 1.03 | 0.92 | 0.75 |
| 13 | 2.77 | Sr 52% | 1.41 | 1.20 | 1.70 | 1.44 |
| 14 | 2.95 | Sr 55% | 1.47 | 1.31 | 1.91 | 1.56 |
| 15 | 3.01 | F 58% | 0.73 | 1.82 | 1.38 | 1.31 |
| 16 | 3.28 | F 52% | 0.47 | 1.42 | 0.82 | 0.90 |
| 17 | 3.33 | Sr 48% | 0.11 | 1.23 | 1.24 | 0.86 |
| 18 | 3.51 | F 68% | 1.08 | 1.09 | 1.56 | 1.24 |
| 19 | 3.57 | F 78% | 1.61 | 2.63 | 0.79 | 1.68 |
| 20 | 3.71 | F 70% | 0.38 | 1.44 | 0.36 | 0.73 |
| 21 | 3.71 | F 68% | 1.00 | 2.41 | 1.22 | 1.54 |
| 22 | 3.93 | F 78% | 0.81 | 1.01 | 0.96 | 0.92 |
| 23 | 4.24 | F 84% | 0.35 | 0.86 | 1.02 | 0.74 |
| 24 | 4.29 | F 83% | 1.29 | 1.16 | 1.71 | 1.39 |
| 25 | 4.37 | F 56% | 1.96 | 2.30 | 1.46 | 1.90 |
| 26 | 4.40 | F 71% | 0.13 | 1.41 | 0.86 | 0.80 |
| 27 | 4.63 | F 61% | 1.14 | 1.46 | 1.35 | 1.32 |
| 28 | 4.84 | F 82% | 1.32 | 1.18 | 1.85 | 1.45 |
| 29 | 4.91 | F 70% | 1.19 | 1.26 | 1.31 | 1.25 |
| 30 | 5.00 | F 89% | 1.31 | 1.66 | 1.56 | 1.51 |
| 31 | 5.12 | F 76% | 0.72 | 1.09 | 0.89 | 0.90 |
| 32 | 5.28 | F 78% | 0.95 | 1.63 | 0.77 | 1.12 |
| 33 | 5.41 | F 83% | 0.28 | 0.30 | 1.52 | 0.70 |
| 34 | 5.51 | F 92% | 0.67 | 0.65 | 1.40 | 0.91 |
| 35 | 5.59 | F 83% | 0.66 | 1.38 | 1.32 | 1.12 |
| 36 | 5.77 | F 90% | 0.45 | 1.29 | 0.98 | 0.91 |
| 37 | 5.87 | F 85% | 0.84 | 1.14 | 1.80 | 1.26 |
| 38 | 5.95 | F 83% | 0.89 | 0.61 | 0.88 | 0.79 |
| 39 | 5.97 | F 92% | 0.50 | 0.33 | 1.01 | 0.61 |
| 40 | 6.08 | F 84% | 0.87 | 1.68 | 1.32 | 1.29 |
| 41 | 6.20 | F 91% | 0.75 | 1.10 | 1.01 | 0.95 |
| 42 | 6.31 | F 85% | 0.79 | 1.00 | 1.09 | 0.96 |
| 43 | 6.48 | F 77% | 0.59 | 0.99 | 0.35 | 0.64 |
| 44 | 6.58 | F 90% | 0.76 | 0.99 | 0.53 | 0.76 |
| 45 | 6.69 | F 88% | 0.72 | 0.79 | 0.65 | 0.72 |
| 46 | 6.97 | F 88% | 0.33 | 0.88 | 0.89 | 0.70 |
| 47 | 7.08 | F 90% | 0.52 | 0.35 | 0.59 | 0.49 |
| 48 | 7.35 | F 90% | 0.23 | 1.02 | 0.12 | 0.46 |
| 49 | 7.40 | F 94% | 0.39 | 0.83 | 0.42 | 0.55 |
| 50 | 7.63 | F 89% | 0.18 | 0.67 | 0.88 | 0.58 |
| 51 | 7.91 | F 92% | 0.43 | 0.45 | 0.56 | 0.48 |
| 52 | 7.97 | F 89% | 0.43 | 0.59 | 0.63 | 0.55 |
| 53 | 8.14 | F 94% | 0.17 | 0.17 | 0.45 | 0.26 |
| 54 | 8.36 | F 75% | 0.38 | 0.46 | 0.00 | 0.28 |
| 55 | 8.57 | F 82% | 0.07 | 0.17 | 0.50 | 0.25 |
| 56 | 8.76 | F 83% | 0.38 | 0.78 | 0.16 | 0.44 |
| 57 | 8.88 | F 89% | 0.28 | 0.48 | 0.61 | 0.46 |
| 58 | 9.02 | F 83% | 0.22 | 0.55 | 0.49 | 0.42 |
| 59 | 9.05 | F 82% | 0.31 | 0.55 | 0.40 | 0.42 |
| 60 | 9.16 | F 80% | −0.08 | 0.39 | 0.30 | 0.20 |
| 61 | 9.23 | F 89% | 0.69 | 0.98 | 0.52 | 0.73 |
| 62 | 9.37 | F 88% | 0.69 | 0.68 | 0.54 | 0.64 |
| 63 | 9.49 | F 82% | 0.18 | 0.39 | 0.15 | 0.24 |
| 64 | 9.52 | F 76% | −0.09 | 0.48 | 0.48 | 0.29 |
| 65 | 9.69 | F 83% | 0.68 | 0.08 | −0.04 | 0.24 |
| 66 | 9.77 | F 95% | 0.88 | 0.91 | 0.49 | 0.76 |
| 67 | 9.91 | F 82% | 0.49 | 0.78 | 0.62 | 0.63 |
| 68 | 9.98 | F 79% | 0.58 | 0.26 | 0.45 | 0.43 |
| 69 | 10.09 | F 83% | 0.50 | 0.71 | 0.48 | 0.56 |
| 70 | 10.13 | F 93% | 0.24 | 0.74 | 0.25 | 0.41 |
| 71 | 10.48 | F 80% | 0.41 | 0.40 | 0.26 | 0.36 |
| 72 | 10.65 | F 85% | 0.05 | 0.01 | 0.11 | 0.06 |
| 73 | 11.03 | F 93% | 0.41 | 0.40 | 0.45 | 0.42 |
| 74 | 11.08 | F 75% | 0.35 | 0.44 | −0.12 | 0.22 |
| 75 | 11.28 | F 78% | 0.45 | 0.88 | −0.01 | 0.44 |
| 76 | 12.07 | F 71% | 0.42 | 0.98 | 0.34 | 0.58 |
| 77 | 13.56 | F 88% | 0.46 | 0.38 | 0.34 | 0.39 |
| 78 | 14.03 | F 92% | 0.52 | 0.27 | 0.45 | 0.41 |
| 79 | 14.29 | F 91% | 0.29 | 1.24 | −0.27 | 0.42 |
| 80 | 14.36 | F 86% | 0.03 | 1.49 | 0.09 | 0.54 |
| 81 | 14.83 | F 96% | 0.27 | 0.81 | −0.18 | 0.30 |
| 82 | 14.96 | F 94% | −0.02 | 1.16 | 0.36 | 0.50 |
| 83 | 15.60 | F 98% | 0.26 | 0.70 | 0.29 | 0.41 |
| 84 | 16.95 | F 69% | 0.08 | 0.53 | 0.46 | 0.36 |
| 85 | 17.08 | F 60% | 0.07 | 0.55 | 0.61 | 0.41 |
| 86 | 17.27 | F 70% | 0.16 | 0.36 | 0.27 | 0.26 |
| 87 | 17.56 | F 72% | 0.01 | 0.38 | 0.38 | 0.26 |
| 88 | 17.73 | F 73% | 0.22 | 0.53 | 0.26 | 0.34 |
| 89 | 17.98 | F 68% | 0.09 | 0.37 | 0.39 | 0.28 |
| 90 | 18.21 | F 73% | 0.29 | 0.59 | 0.25 | 0.38 |
| 91 | 18.44 | F 68% | 0.11 | 0.30 | 0.13 | 0.18 |
| 92 | 19.23 | F 64% | 0.01 | 0.37 | 0.28 | 0.22 |
| 93 | 19.47 | F 66% | −0.04 | 0.07 | 0.12 | 0.05 |
| 94 | 19.62 | F 63% | 0.39 | 0.23 | −0.02 | 0.20 |
| 95 | 19.82 | F 91% | 0.14 | 0.23 | 0.20 | 0.19 |
| 96 | 19.94 | F 90% | 0.15 | 0.38 | 0.10 | 0.21 |
| 97 | 20.01 | F 88% | 0.09 | 0.39 | 0.21 | 0.23 |
| 98 | 20.23 | F 88% | 0.26 | 0.41 | 0.27 | 0.32 |
| 99 | 20.31 | F 69% | 0.17 | 0.12 | 0.09 | 0.13 |
| 100 | 20.97 | F 77% | 0.18 | 0.37 | 0.25 | 0.27 |
| 101 | 22.42 | F 60% | 0.25 | 0.27 | 0.13 | 0.22 |
| 102 | 22.56 | F 57% | 0.03 | 0.13 | 0.15 | 0.10 |

Over the whole mesh, with the branches numbered by frequency at each wave vector:

| Branch | Range (THz) | Mean γ | Its standard deviation | Heat capacity at 300 K (k) | Mostly |
| --- | --- | --- | --- | --- | --- |
| 1 | 0.26 to 1.51 | −0.27 | 1.23 | 0.997 | F 58% |
| 2 | 0.30 to 1.72 | 0.66 | 0.87 | 0.996 | F 53% |
| 3 | 0.50 to 1.89 | 0.67 | 0.83 | 0.995 | F 52% |
| 4 | 1.30 to 1.97 | 1.05 | 0.77 | 0.994 | F 51% |
| 5 | 1.55 to 2.15 | 0.95 | 0.70 | 0.992 | F 53% |
| 6 | 1.77 to 2.27 | 0.84 | 0.61 | 0.991 | F 54% |
| 7 | 1.92 to 2.39 | 0.91 | 0.58 | 0.990 | F 54% |
| 8 | 2.10 to 2.53 | 1.10 | 0.47 | 0.989 | F 53% |
| 9 | 2.21 to 2.62 | 1.15 | 0.42 | 0.987 | F 55% |
| 10 | 2.38 to 2.73 | 1.20 | 0.42 | 0.986 | F 55% |
| 11 | 2.44 to 2.89 | 1.33 | 0.48 | 0.985 | F 53% |
| 12 | 2.66 to 2.96 | 1.21 | 0.39 | 0.983 | F 57% |
| 13 | 2.76 to 3.13 | 1.20 | 0.39 | 0.982 | F 57% |
| 14 | 2.92 to 3.24 | 1.26 | 0.27 | 0.980 | F 58% |
| 15 | 3.04 to 3.44 | 1.21 | 0.21 | 0.978 | F 59% |
| 16 | 3.13 to 3.52 | 1.21 | 0.27 | 0.976 | F 59% |
| 17 | 3.30 to 3.60 | 1.27 | 0.24 | 0.975 | F 64% |
| 18 | 3.42 to 3.74 | 1.24 | 0.34 | 0.973 | F 63% |
| 19 | 3.56 to 3.92 | 1.13 | 0.26 | 0.971 | F 67% |
| 20 | 3.68 to 3.98 | 0.99 | 0.24 | 0.970 | F 68% |
| 21 | 3.76 to 4.04 | 1.04 | 0.26 | 0.968 | F 70% |
| 22 | 3.85 to 4.18 | 1.02 | 0.24 | 0.966 | F 71% |
| 23 | 4.01 to 4.26 | 1.02 | 0.25 | 0.964 | F 73% |
| 24 | 4.05 to 4.36 | 1.11 | 0.23 | 0.962 | F 70% |
| 25 | 4.31 to 4.55 | 1.11 | 0.20 | 0.960 | F 71% |
| 26 | 4.39 to 4.60 | 1.05 | 0.20 | 0.958 | F 70% |
| 27 | 4.55 to 4.71 | 0.99 | 0.23 | 0.955 | F 71% |
| 28 | 4.65 to 4.85 | 1.13 | 0.20 | 0.953 | F 76% |
| 29 | 4.72 to 4.97 | 1.06 | 0.21 | 0.951 | F 76% |
| 30 | 4.85 to 5.21 | 1.01 | 0.19 | 0.949 | F 78% |
| 31 | 4.91 to 5.31 | 1.08 | 0.15 | 0.947 | F 78% |
| 32 | 5.02 to 5.43 | 0.99 | 0.13 | 0.943 | F 77% |
| 33 | 5.21 to 5.50 | 1.03 | 0.14 | 0.941 | F 84% |
| 34 | 5.33 to 5.59 | 1.02 | 0.12 | 0.939 | F 85% |
| 35 | 5.50 to 5.70 | 1.02 | 0.11 | 0.936 | F 84% |
| 36 | 5.59 to 5.80 | 1.05 | 0.13 | 0.934 | F 86% |
| 37 | 5.70 to 5.88 | 1.14 | 0.15 | 0.931 | F 86% |
| 38 | 5.85 to 5.99 | 1.05 | 0.16 | 0.929 | F 87% |
| 39 | 5.95 to 6.06 | 1.03 | 0.12 | 0.927 | F 86% |
| 40 | 6.06 to 6.20 | 0.89 | 0.11 | 0.924 | F 85% |
| 41 | 6.14 to 6.35 | 0.86 | 0.09 | 0.921 | F 88% |
| 42 | 6.32 to 6.50 | 0.73 | 0.12 | 0.916 | F 89% |
| 43 | 6.44 to 6.66 | 0.74 | 0.08 | 0.914 | F 88% |
| 44 | 6.53 to 6.80 | 0.77 | 0.10 | 0.910 | F 88% |
| 45 | 6.68 to 6.88 | 0.65 | 0.09 | 0.907 | F 87% |
| 46 | 6.94 to 7.11 | 0.49 | 0.08 | 0.901 | F 91% |
| 47 | 7.08 to 7.26 | 0.55 | 0.08 | 0.897 | F 90% |
| 48 | 7.20 to 7.41 | 0.53 | 0.09 | 0.894 | F 91% |
| 49 | 7.34 to 7.50 | 0.58 | 0.12 | 0.890 | F 91% |
| 50 | 7.48 to 7.77 | 0.51 | 0.08 | 0.885 | F 93% |
| 51 | 7.71 to 7.94 | 0.53 | 0.10 | 0.879 | F 91% |
| 52 | 7.83 to 8.14 | 0.54 | 0.11 | 0.874 | F 90% |
| 53 | 8.15 to 8.31 | 0.31 | 0.06 | 0.868 | F 89% |
| 54 | 8.27 to 8.45 | 0.38 | 0.05 | 0.863 | F 88% |
| 55 | 8.48 to 8.74 | 0.33 | 0.13 | 0.857 | F 83% |
| 56 | 8.55 to 8.84 | 0.40 | 0.08 | 0.853 | F 84% |
| 57 | 8.66 to 8.92 | 0.39 | 0.08 | 0.850 | F 85% |
| 58 | 8.73 to 9.06 | 0.41 | 0.06 | 0.847 | F 84% |
| 59 | 8.96 to 9.16 | 0.52 | 0.07 | 0.842 | F 87% |
| 60 | 9.04 to 9.24 | 0.51 | 0.09 | 0.839 | F 87% |
| 61 | 9.18 to 9.34 | 0.57 | 0.11 | 0.836 | F 87% |
| 62 | 9.24 to 9.43 | 0.54 | 0.10 | 0.833 | F 86% |
| 63 | 9.32 to 9.51 | 0.47 | 0.09 | 0.830 | F 84% |
| 64 | 9.48 to 9.64 | 0.42 | 0.09 | 0.826 | F 83% |
| 65 | 9.54 to 9.73 | 0.42 | 0.07 | 0.823 | F 83% |
| 66 | 9.61 to 9.82 | 0.42 | 0.09 | 0.820 | F 83% |
| 67 | 9.77 to 9.99 | 0.37 | 0.18 | 0.817 | F 85% |
| 68 | 9.83 to 10.03 | 0.44 | 0.13 | 0.814 | F 81% |
| 69 | 10.04 to 10.14 | 0.43 | 0.04 | 0.809 | F 84% |
| 70 | 10.13 to 10.31 | 0.40 | 0.07 | 0.804 | F 87% |
| 71 | 10.28 to 10.50 | 0.35 | 0.05 | 0.799 | F 84% |
| 72 | 10.67 to 10.80 | 0.18 | 0.05 | 0.786 | F 87% |
| 73 | 11.01 to 11.05 | 0.43 | 0.02 | 0.777 | F 95% |
| 74 | 11.05 to 11.17 | 0.31 | 0.10 | 0.773 | F 74% |
| 75 | 11.29 to 11.58 | 0.41 | 0.03 | 0.762 | F 74% |
| 76 | 11.99 to 12.10 | 0.59 | 0.01 | 0.740 | F 71% |
| 77 | 13.56 to 13.98 | 0.44 | 0.05 | 0.678 | F 88% |
| 78 | 14.04 to 14.38 | 0.53 | 0.08 | 0.661 | F 88% |
| 79 | 14.27 to 14.66 | 0.41 | 0.03 | 0.651 | F 93% |
| 80 | 14.37 to 14.80 | 0.43 | 0.07 | 0.646 | F 91% |
| 81 | 14.77 to 14.93 | 0.35 | 0.05 | 0.638 | F 94% |
| 82 | 14.93 to 15.39 | 0.38 | 0.05 | 0.628 | F 92% |
| 83 | 15.55 to 15.94 | 0.41 | 0.03 | 0.608 | F 97% |
| 84 | 16.79 to 17.06 | 0.35 | 0.02 | 0.561 | F 66% |
| 85 | 17.05 to 17.47 | 0.34 | 0.03 | 0.549 | F 65% |
| 86 | 17.26 to 17.65 | 0.30 | 0.02 | 0.542 | F 70% |
| 87 | 17.51 to 18.00 | 0.31 | 0.03 | 0.531 | F 70% |
| 88 | 17.64 to 18.16 | 0.28 | 0.04 | 0.524 | F 71% |
| 89 | 17.91 to 18.42 | 0.30 | 0.07 | 0.515 | F 70% |
| 90 | 18.22 to 18.66 | 0.26 | 0.06 | 0.506 | F 71% |
| 91 | 18.44 to 19.23 | 0.22 | 0.05 | 0.492 | F 69% |
| 92 | 19.08 to 19.44 | 0.22 | 0.05 | 0.478 | F 71% |
| 93 | 19.39 to 19.81 | 0.15 | 0.05 | 0.468 | F 78% |
| 94 | 19.51 to 19.93 | 0.19 | 0.04 | 0.463 | F 78% |
| 95 | 19.74 to 20.07 | 0.22 | 0.02 | 0.457 | F 84% |
| 96 | 19.87 to 20.16 | 0.21 | 0.02 | 0.452 | F 87% |
| 97 | 20.01 to 20.43 | 0.20 | 0.04 | 0.447 | F 76% |
| 98 | 20.16 to 20.65 | 0.24 | 0.04 | 0.440 | F 78% |
| 99 | 20.36 to 20.95 | 0.24 | 0.05 | 0.428 | F 73% |
| 100 | 20.89 to 21.87 | 0.23 | 0.04 | 0.414 | F 67% |
| 101 | 21.22 to 22.58 | 0.22 | 0.05 | 0.393 | F 60% |
| 102 | 22.03 to 23.17 | 0.14 | 0.02 | 0.374 | F 57% |

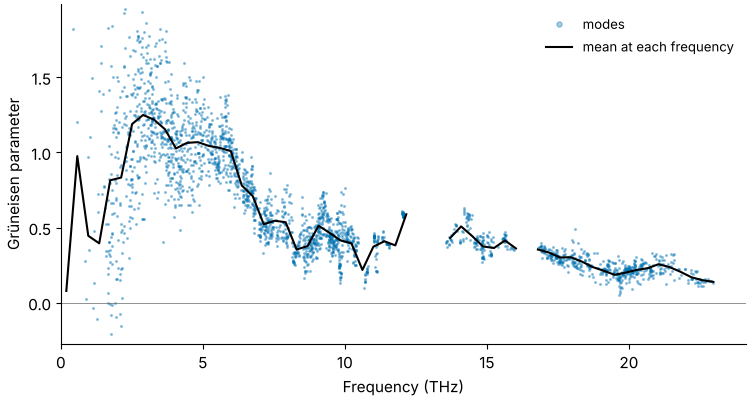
The volume Grüneisen parameters of 2,500 modes of S3 picked at random from the mesh, of which 36 lie outside the plot. A positive one softens as the crystal swells. Modes with a negative one hold 1.7% of the heat capacity at 300 K.

#### Expansion to first order

Warming at a fixed cell builds up a thermal pressure, positive in compression, whose slope with temperature is Σ c·γᵢ/V over the modes, where c is a mode's heat capacity. Letting the cell yield turns that into α = S·Σ c·γ/V. At 300 K, Cv = 2.4303 k per atom and V = 13.326 Å³ per atom, so Cv/V = 2.5179 MPa/K.

| Direction | γ, weighted by heat capacity | Thermal pressure's slope (MPa/K) | α (10⁻⁶/K) |
| --- | --- | --- | --- |
| xx | 0.565 | 1.423 | 24.43 |
| yy | 0.849 | 2.138 | 2.77 |
| zz | 0.720 | 1.813 | 29.63 |
| yz | 0.185 | 0.467 | 25.03 |
| xz | −0.023 | −0.057 | −4.48 |
| xy | −0.207 | −0.522 | −20.11 |

The first three add up to a volume coefficient of 56.8×10⁻⁶/K, and the shears are engineering strains. The tensor's principal values are −4.7, 24.0, 37.5×10⁻⁶/K. Zero-point motion alone swells the static cell by 0.94% in volume. The heat capacity at constant pressure adds T·V·α·C·α, which is 0.0338 k per atom at 300 K.

| T (K) | γ = αBV/Cv | α along a (10⁻⁶/K) | along b | along c | α volume | Volume over the static one (%) | Cp (J/(K mol of atoms)) |
| --- | --- | --- | --- | --- | --- | --- | --- |
| 30 | 0.871 | 3.20 | −2.72 | 1.31 | 6.61 | 0.949 | 1.730 |
| 40 | 0.910 | 5.49 | −3.03 | 2.72 | 11.69 | 0.958 | 2.934 |
| 50 | 0.916 | 7.78 | −3.02 | 4.20 | 16.86 | 0.972 | 4.199 |
| 75 | 0.879 | 12.68 | −2.49 | 7.37 | 27.99 | 1.029 | 7.281 |
| 100 | 0.828 | 16.19 | −1.73 | 9.59 | 36.08 | 1.110 | 9.978 |
| 125 | 0.784 | 18.64 | −0.93 | 11.11 | 41.82 | 1.208 | 12.231 |
| 150 | 0.748 | 20.35 | −0.15 | 12.17 | 45.97 | 1.318 | 14.105 |
| 200 | 0.696 | 22.49 | 1.18 | 13.55 | 51.42 | 1.562 | 16.987 |
| 250 | 0.663 | 23.69 | 2.18 | 14.39 | 54.70 | 1.828 | 19.027 |
| 300 | 0.641 | 24.42 | 2.91 | 14.94 | 56.82 | 2.107 | 20.488 |
| 350 | 0.626 | 24.90 | 3.42 | 15.33 | 58.25 | 2.395 | 21.552 |
| 400 | 0.616 | 25.23 | 3.80 | 15.61 | 59.25 | 2.689 | 22.345 |
| 450 | 0.608 | 25.46 | 4.08 | 15.81 | 59.98 | 2.987 | 22.952 |
| 500 | 0.602 | 25.63 | 4.30 | 15.96 | 60.52 | 3.289 | 23.427 |
| 600 | 0.595 | 25.85 | 4.59 | 16.18 | 61.25 | 3.898 | 24.120 |
| 700 | 0.590 | 25.99 | 4.78 | 16.31 | 61.72 | 4.513 | 24.605 |
| 800 | 0.587 | 26.09 | 4.91 | 16.40 | 62.02 | 5.131 | 24.969 |

Under 30 K the mesh is too coarse for the few modes that count. By 900 K the strain from warming has passed 1.7% in the mean or 3% in one direction, and a theory of first order gives no value.

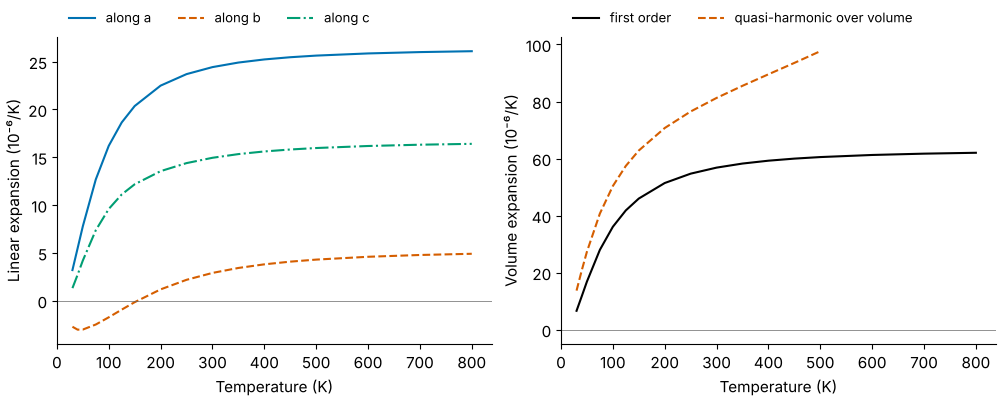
The coefficients of thermal expansion of S3, along the conventional cell's axes to first order (left) and of its volume (right). The first-order curves end before the strain from warming passes 1.7% in the mean or 3% in one direction. The quasi-harmonic curve ends where its least free energy leaves the volumes in the fit, or at 1,000 K.

#### The quasi-harmonic approximation over volume

At each of these volumes the cell's shape and the atoms were relaxed in the static potential, and the phonons were calculated again. Energies are in meV per atom, the static one being measured from the static minimum.

| Change (%) | Volume (Å³/atom) | Static energy | Static pressure (GPa) | Lowest mode (THz) | Mean (THz) | Phonons' free energy at 0 K | 300 K | 600 K | 900 K | In the fit |
| --- | --- | --- | --- | --- | --- | --- | --- | --- | --- | --- |
| −3.5 | 12.859 | 1.59 | 1.144 | 0.27 | 9.384 | 58.21 | 23.73 | −74.32 | −209.96 | yes |
| −2.0 | 13.059 | 0.50 | 0.615 | 0.26 | 9.320 | 57.82 | 22.86 | −75.92 | −212.33 | yes |
| −1.0 | 13.193 | 0.12 | 0.294 | 0.27 | 9.278 | 57.56 | 22.24 | −77.08 | −214.05 | yes |
| 0.0 | 13.326 | 0.00 | 0.000 | 0.27 | 9.238 | 57.31 | 21.64 | −78.19 | −215.68 | yes |
| 1.0 | 13.459 | 0.12 | −0.278 | 0.26 | 9.202 | 57.08 | 21.11 | −79.17 | −217.13 | yes |
| 2.0 | 13.592 | 0.45 | −0.531 | 0.25 | 9.164 | 56.85 | 20.50 | −80.32 | −218.84 | yes |
| 3.5 | 13.792 | 1.33 | −0.860 | 0.23 | 9.115 | 56.54 | 19.69 | −81.86 | −221.11 | yes |
| 5.0 | 13.992 | 2.58 | −1.138 | 0.20 | 9.069 | 56.26 | 18.83 | −83.49 | −223.54 | yes |
| 7.0 | 14.259 | 4.64 | −1.241 | 0.13 | 9.031 | 56.02 | 17.91 | −85.29 | −226.22 | no |
| 9.5 | 14.592 | 7.21 | −1.265 | 0.15 | 8.998 | 55.82 | 17.37 | −86.34 | −227.80 | no |

Modes that are imaginary or under 0.1 THz are left out of the sums, and take their entropy with them. So the fit uses the longest run of volumes round the static one in which a real lowest mode keeps a third of its frequency, the share that is left out changes by under 0.05%, the cell relaxed, and the results lie on smooth curves.

The static energy is fitted by a third-order Birch–Murnaghan curve, which gives the calculated pressures within 0.02 GPa, and the phonons' free energy by a parabola, which misses it at 300 K by at most 0.026 meV per atom. Their sum F is least at the equilibrium volume. There B = V·∂²F/∂V², α = (∂s/∂V)/B with s the entropy, and Cp = Cv + T·V·B·α².

| T (K) | Volume (Å³/atom) | B (GPa) | α volume (10⁻⁶/K) | The same to first order | Cp (J/(K mol of atoms)) |
| --- | --- | --- | --- | --- | --- |
| 0 | 13.4580 | 27.7 | 0.0 | 0.0 | 0.000 |
| 50 | 13.4657 | 27.4 | 27.3 | 16.9 | 4.269 |
| 75 | 13.4770 | 27.1 | 40.7 | 28.0 | 7.366 |
| 100 | 13.4926 | 26.8 | 50.4 | 36.1 | 10.071 |
| 125 | 13.5107 | 26.4 | 57.4 | 41.8 | 12.330 |
| 150 | 13.5311 | 26.1 | 62.8 | 46.0 | 14.210 |
| 200 | 13.5767 | 25.3 | 70.7 | 51.4 | 17.108 |
| 250 | 13.6268 | 24.6 | 76.5 | 54.7 | 19.169 |
| 300 | 13.6806 | 23.8 | 81.3 | 56.8 | 20.655 |
| 350 | 13.7378 | 23.0 | 85.5 | 58.2 | 21.751 |
| 400 | 13.7981 | 22.3 | 89.5 | 59.2 | 22.584 |
| 450 | 13.8613 | 21.5 | 93.5 | 60.0 | 23.238 |
| 500 | 13.9278 | 20.7 | 97.6 | 60.5 | 23.769 |

By 600 K the least free energy has left the volumes in the fit, and no value is given.

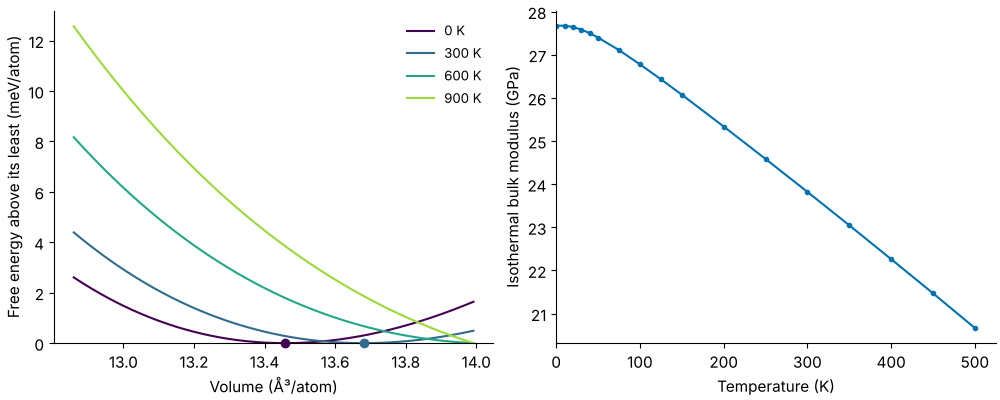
The fitted quasi-harmonic free energy of S3 against volume, each curve measured from its own lowest value, with a dot on each minimum that lies inside the range (left). The bulk modulus is the curvature at the minimum (right).

#### Error bars

The first-order calculation was repeated with a supercell of 1326 atoms, a mesh of 8×6×4 and strains of ±1.0%. Its lowest mode is 0.28 THz. At 300 K the two runs give the following.

| Run | α along a (10⁻⁶/K) | along b | along c | α volume | γ = αBV/Cv | Static B (GPa) | Cp (J/(K mol of atoms)) | Entropy (J/(K mol of atoms)) |
| --- | --- | --- | --- | --- | --- | --- | --- | --- |
| Main | 24.42 | 2.91 | 14.94 | 56.82 | 0.64 | 28.40 | 20.49 | 23.76 |
| Repeated | 34.76 | 1.25 | 13.11 | 65.27 | 0.74 | 28.60 | 20.54 | 23.76 |

The fit over volume was repeated without an outer volume.

| Fit | B (GPa) | α volume (10⁻⁶/K) |
| --- | --- | --- |
| All volumes | 23.82 | 81.25 |
| Without the smallest | 23.84 | 81.14 |
| Without the largest | 24.56 | 77.60 |

The potential was tested against r²SCAN+rVV10 (with 2 of the cell's spins up and 3 down, and U = 4.50 eV on V, from the calculation of U) in a cell of 34 atoms of S3, at rest and with every atom moved at random by about 0.06 Å along each axis, one way and then the opposite way. The part of the forces that changes sign is harmonic, and the part that keeps its sign is anharmonic.

| Part | DFT's rms force (eV/Å) | The potential's over DFT's, by least squares | Rms miss |
| --- | --- | --- | --- |
| Harmonic | 1.1889 | 0.92 | 11% |
| Anharmonic | 0.2814 | 0.87 | 19% |

Scaling each set of constants to match DFT gives a further row. The expansion goes as the cubic constants over the square of the harmonic ones, γ as their plain ratio, B as the harmonic ones, and the entropy as −1.5R times their logarithm.

| Value | Source | Arithmetic | Change |
| --- | --- | --- | --- |
| Volume expansion, first order (10⁻⁶/K) | supercell, mesh and strain | 65.27 − 56.82 | 8.45 |
| Volume expansion, first order (10⁻⁶/K) | the two theories | 81.25 − 56.82 | 24.43 |
| Volume expansion, first order (10⁻⁶/K) | the potential against DFT | 56.82 × (0.92²/0.87 − 1) | −1.54 |
| Volume expansion, quasi-harmonic over volume (10⁻⁶/K) | the two theories | 56.82 − 81.25 | −24.43 |
| Volume expansion, quasi-harmonic over volume (10⁻⁶/K) | the fit's range | 77.60 − 81.25 | −3.65 |
| Volume expansion, quasi-harmonic over volume (10⁻⁶/K) | the potential against DFT | 81.25 × (0.92²/0.87 − 1) | −2.20 |
| Grüneisen parameter, αBV/Cv | supercell, mesh and strain | 0.74 − 0.64 | 0.10 |
| Grüneisen parameter, αBV/Cv | the two theories | 24.43 × 0.0113, which is BV/Cv in 10⁶ K | 0.28 |
| Grüneisen parameter, αBV/Cv | the potential against DFT | 0.64 × (0.92/0.87 − 1) | 0.04 |
| Cp (J/(K mol of atoms)) | supercell, mesh and strain | 20.54 − 20.49 | 0.05 |
| Cp (J/(K mol of atoms)) | the expansion's bar | 2 × 25.90/66.29 × 0.28, which is Cp − Cv; 66.29 is the sum of the principal expansions without their signs | 0.22 |
| Vibrational entropy (J/(K mol of atoms)) | supercell, mesh and strain | 23.76 − 23.76 | 0.00 |
| Vibrational entropy (J/(K mol of atoms)) | the potential against DFT | 1.5R × ln 0.92 | −1.04 |
| Static bulk modulus (GPa) | supercell, mesh and strain | 28.60 − 28.40 | 0.20 |
| Static bulk modulus (GPa) | the potential against DFT | 28.40 × (1/0.92 − 1) | 2.47 |
| Bulk modulus, quasi-harmonic over volume (GPa) | the fit's range | 24.56 − 23.82 | 0.74 |
| Bulk modulus, quasi-harmonic over volume (GPa) | the potential against DFT | 23.82 × (1/0.92 − 1) | 2.07 |

A value's bar is the root of the sum of the squares of its changes, and at least one in the last place that is printed.

### The polymorph's values

| At 300 K | Value | Error bar | The bar covers |
| --- | --- | --- | --- |
| Volume expansion, first order (10⁻⁶/K) | 56.8 | ±25.9 | supercell, mesh and strain; the two theories; the potential against DFT |
| Volume expansion, quasi-harmonic over volume (10⁻⁶/K) | 81.3 | ±24.8 | the two theories; the fit's range; the potential against DFT |
| Grüneisen parameter, αBV/Cv | 0.64 | ±0.30 | supercell, mesh and strain; the two theories; the potential against DFT |
| Cp (J/(K mol of atoms)) | 20.49 | ±0.23 | supercell, mesh and strain; the expansion's bar |
| Vibrational entropy (J/(K mol of atoms)) | 23.76 | ±1.04 | supercell, mesh and strain; the potential against DFT |
| Static bulk modulus (GPa) | 28.4 | ±2.5 | supercell, mesh and strain; the potential against DFT |
| Bulk modulus, quasi-harmonic over volume (GPa) | 23.8 | ±2.2 | the fit's range; the potential against DFT |
| Cp (J/(g K)) | 0.689 | ±0.008 | supercell, mesh and strain; the expansion's bar |
| Debye temperature of the hot limit, from the mean square frequency (K) | 679 | not calculated | nothing |

The linear expansion of S3 at 300 K, to first order and in 10⁻⁶/K, is:

| Run | Along a | Along b | Along c | Least principal value | Middle | Greatest |
| --- | --- | --- | --- | --- | --- | --- |
| Main | 24.4 | 2.9 | 14.9 | −4.7 | 24.0 | 37.5 |
| Repeated with other settings | 34.8 | 1.2 | 13.1 | −5.2 | 33.8 | 36.8 |

As a test, six supercells were drawn from the harmonic phonons' own distribution of displacements, with zero-point motion. This is the rms force that the harmonic constants miss in them, as a share of the whole, at the first of 100, 300 and 600 K where it passes 40%. The test's supercell is smaller than the phonons', and has harmonic constants of its own. A large share need not shift an element's mean frequency much.

| T (K) | All atoms of S3 | F | V | Sr |
| --- | --- | --- | --- | --- |
| 600 | 38% | 39% | 34% | 49% |

No bar covers anharmonicity beyond the quasi-harmonic level or the functional's error. The test against DFT enters only as overall ratios of the forces in a fixed cell, and strains nothing, so the potential's error can be far over these bars, most of all in the bulk modulus. The potential has no spins, so magnetic order, its heat capacity and its coupling to the lattice are left out. For Sr in S3 49% of the rms force isn't harmonic at 600 K, so that element's motion is rough from there. No separate long-range electric term is added to the phonons, so the splitting of longitudinal from transverse optical modes is missing at Γ and rough near it. Values above room temperature assume that the phase survives.

## Inelastic neutron scattering of polymorph S3

The phonons here are calculated in the learned interatomic potential that was used for the structure search.

A neutron that creates a phonon loses that phonon's energy, so the scattering at each momentum transfer Q maps the spectrum. For one mode of angular frequency ω and eigenvector e, the strength is |Σ b·exp(−Q·U·Q/2)·(Q·e)/√m|²·(n + 1)·ħ/(2ω). Σ runs over the primitive cell's N atoms, b is the natural element's coherent scattering length in pymatgen's table, U the atom's mean square displacement, m its mass and n the mode's occupation. The dynamical matrix is taken at Q with the atoms' positions in its phases, so e already holds the phase factor through which the atoms interfere. S(Q, E) is the sum of the strengths in an energy bin, averaged over the directions of Q, and divided by N and by the bin's width. Modes under 0.1 THz are left out.

### Polymorph S3

The phonons are the learned potential's, from a supercell of 2856 atoms. In each of 40 shells of Q, 0.25 1/Å thick, 100 vectors were drawn at random. The table gives S(Q, E) in thousandths of fm² per meV and atom, averaged over ranges of Q in 1/Å. Empty rows are skipped. Below the optical modes the scattering comes from few of the vectors, and is the least sure. Warming fills the low modes, but its thermal factor also weakens every one-phonon line, so the warm spectrum can lie under the cold one at high energies.

| Energy (meV) | 20 K, Q 0 to 2 | 20 K, Q 2 to 4 | 20 K, Q 4 to 6 | 20 K, Q 6 to 8 | 20 K, Q 8 to 10 | 300 K, Q 2 to 10 |
| --- | --- | --- | --- | --- | --- | --- |
| 0.0 to 2.5 | 0.3 | 12.3 | 13.2 | 40.4 | 38.2 | 153.9 |
| 2.5 to 5.0 | 0.7 | 22.1 | 50.8 | 87.1 | 134.9 | 236.3 |
| 5.0 to 7.5 | 1.5 | 39.5 | 88.6 | 161.7 | 211.6 | 289.5 |
| 7.5 to 10.0 | 1.7 | 46.2 | 108.0 | 176.2 | 240.1 | 253.2 |
| 10.0 to 12.5 | 1.8 | 39.0 | 93.4 | 150.1 | 218.0 | 182.2 |
| 12.5 to 14.9 | 1.7 | 32.6 | 78.6 | 130.6 | 188.0 | 133.7 |
| 14.9 to 17.4 | 2.0 | 33.9 | 82.8 | 133.3 | 188.3 | 120.8 |
| 17.4 to 19.9 | 2.1 | 28.8 | 66.6 | 112.5 | 165.3 | 92.8 |
| 19.9 to 22.4 | 1.7 | 24.6 | 58.6 | 95.1 | 140.1 | 73.3 |
| 22.4 to 24.9 | 2.4 | 27.5 | 69.4 | 119.2 | 167.2 | 83.2 |
| 24.9 to 27.4 | 1.9 | 17.6 | 44.7 | 80.4 | 113.6 | 51.2 |
| 27.4 to 29.9 | 1.7 | 14.6 | 37.0 | 62.5 | 87.3 | 37.8 |
| 29.9 to 32.4 | 2.2 | 12.4 | 33.3 | 57.4 | 81.2 | 32.7 |
| 32.4 to 34.9 | 2.5 | 10.2 | 27.8 | 51.7 | 70.5 | 27.5 |
| 34.9 to 37.4 | 2.8 | 11.3 | 31.3 | 55.4 | 78.6 | 29.7 |
| 37.4 to 39.9 | 4.3 | 15.6 | 40.7 | 74.9 | 109.1 | 39.6 |
| 39.9 to 42.3 | 3.8 | 11.5 | 30.2 | 58.0 | 83.9 | 30.3 |
| 42.3 to 44.8 | 1.9 | 5.2 | 14.1 | 26.7 | 39.3 | 14.1 |
| 44.8 to 47.3 | 1.3 | 5.0 | 13.9 | 25.6 | 36.6 | 13.0 |
| 47.3 to 49.8 | 0.3 | 1.5 | 4.0 | 6.6 | 10.4 | 3.6 |
| 49.8 to 52.3 | 0.2 | 1.0 | 2.8 | 5.1 | 7.0 | 2.6 |
| 54.8 to 57.3 | 0.1 | 1.4 | 3.4 | 6.4 | 8.8 | 3.5 |
| 57.3 to 59.8 | 0.4 | 3.4 | 8.3 | 14.9 | 23.3 | 8.2 |
| 59.8 to 62.3 | 0.5 | 5.4 | 14.2 | 23.5 | 34.1 | 12.4 |
| 62.3 to 64.8 | 0.2 | 2.6 | 6.1 | 10.4 | 15.5 | 5.5 |
| 64.8 to 67.3 | 0.1 | 0.9 | 1.7 | 3.1 | 5.9 | 1.8 |
| 67.3 to 69.7 | 0.0 | 0.1 | 0.3 | 0.4 | 0.8 | 0.3 |
| 69.7 to 72.2 | 0.3 | 3.0 | 7.6 | 13.6 | 18.9 | 6.6 |
| 72.2 to 74.7 | 0.3 | 2.5 | 6.7 | 11.8 | 16.5 | 5.7 |
| 74.7 to 77.2 | 0.4 | 2.9 | 7.2 | 12.2 | 18.4 | 6.2 |
| 77.2 to 79.7 | 0.2 | 1.4 | 3.6 | 6.3 | 8.7 | 3.0 |
| 79.7 to 82.2 | 0.8 | 3.1 | 8.6 | 16.2 | 23.0 | 7.6 |
| 82.2 to 84.7 | 1.2 | 3.6 | 10.2 | 19.3 | 29.1 | 9.2 |
| 84.7 to 87.2 | 0.4 | 1.5 | 4.0 | 7.7 | 11.3 | 3.6 |
| 87.2 to 89.7 | 0.2 | 0.9 | 2.3 | 4.2 | 6.0 | 2.0 |
| 89.7 to 92.2 | 0.1 | 0.6 | 1.4 | 2.7 | 3.6 | 1.2 |
| 92.2 to 94.7 | 0.1 | 0.7 | 1.6 | 3.0 | 4.2 | 1.4 |
| 94.7 to 97.1 | 0.0 | 0.1 | 0.1 | 0.3 | 0.5 | 0.1 |

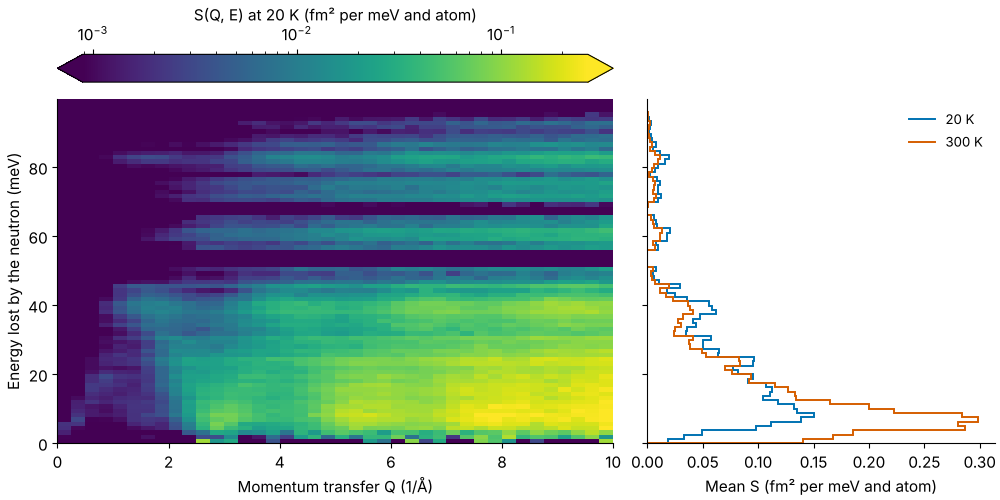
The coherent one-phonon scattering by a powder of S3 at 20 K (left, on a logarithmic scale), and its mean over Q from 2 to 10 1/Å at two temperatures (right). The speckle comes from sampling 100 vectors in each shell of Q.

These are the peaks of the mean spectrum at 20 K. A peak is a bin, 1.25 meV wide, that stands over three combined standard errors above the dip between it and any higher one. The search starts after the first bin that lies wholly above 0.1 THz, and at most the ten highest are listed.

| Energy (meV) | THz | S (fm² per meV and atom) | Standard error of S over ten batches of directions |
| --- | --- | --- | --- |
| 8.1 | 1.96 | 0.1504 | ±0.0021 |
| 15.6 | 3.76 | 0.1120 | ±0.0012 |
| 19.3 | 4.67 | 0.0957 | ±0.0010 |
| 24.3 | 5.87 | 0.0964 | ±0.0021 |
| 30.5 | 7.38 | 0.0574 | ±0.0013 |
| 38.0 | 9.19 | 0.0622 | ±0.0012 |
| 45.5 | 10.99 | 0.0297 | ±0.0006 |
| 61.7 | 14.91 | 0.0206 | ±0.0005 |
| 71.6 | 17.32 | 0.0123 | ±0.0002 |
| 82.8 | 20.03 | 0.0194 | ±0.0002 |

### Limits

As a test, six supercells were drawn from the harmonic phonons' own distribution of displacements, with zero-point motion. This is the rms force that the harmonic constants miss in them, as a share of the whole, at the first of 100, 300 and 600 K where it passes 40%. The test's supercell is smaller than the phonons', and has harmonic constants of its own. A large share need not shift an element's mean frequency much.

| T (K) | All atoms of S3 | F | V | Sr |
| --- | --- | --- | --- | --- |
| 600 | 38% | 39% | 34% | 49% |

The bars cover the sampling alone. Incoherent scattering, absorption, scattering by several phonons and the modes' widths are left out, as is which Q and E an instrument can reach. For Sr in S3 49% of the rms force isn't harmonic at 600 K, so that element's motion is rough from there. No separate long-range electric term is added to the phonons, so the splitting of longitudinal from transverse optical modes is missing at Γ and rough near it. The potential has no spins, and magnetic scattering is left out.

## Powder patterns and thermal motion of polymorph S3

DFT here is VASP in r²SCAN+rVV10.

The phonons here are calculated in the learned interatomic potential that was used for the structure search.

A powder pattern is how a laboratory would recognise the phase. The lines' places follow from the cell by Bragg's law, λ = 2d sin θ, and their strengths from the structure factor F = Σ f·exp(−2π² g·U·g)·exp(2πi g·r), summed over the atoms. Here g is the reciprocal vector of length 1/d, r an atom's place, U its tensor of mean square displacements, and f its scattering strength. For X-rays f starts at the atomic number and falls with sin θ/λ, and for neutrons it's a fixed length, which doesn't grow with the atomic number. Both come from standard tables for neutral, natural atoms. The wavelength is set to λ = 1.5406 Å (copper Kα₁) throughout.

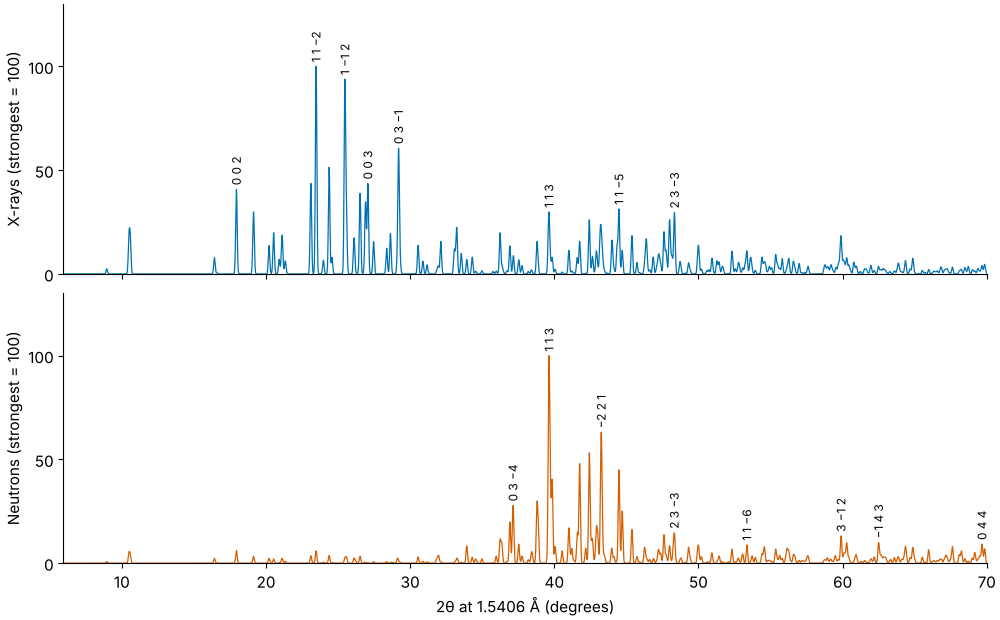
The calculated powder pattern of S3, for X-rays (top) and neutrons (bottom). Lines are given a full width of 0.12°, and some strong peaks are labelled, in the conventional cell of S3, by the reflection that adds the most at their top.

### Polymorph S3

DFT's static cell, in P1, has a = 4.943, b = 9.243 and c = 10.849 Å, with α = 114.9°, β = 95.5° and γ = 90.6°. The thermal strain comes from the learned potential's phonons in twelve strained cells. To first order it is the elastic compliance times Σ E·γ/V, where E is a mode's energy with its zero-point part, γ its Grüneisen tensor and V the volume. At 300 K that gives 0.86%, 0.25% and 0.57% along a, b and c. The cell then has a = 4.986, b = 9.266 and c = 10.910 Å, with α = 114.4°, β = 95.4° and γ = 91.0°, which is 2.1% larger in volume. The fractional coordinates are left as DFT's.

#### Thermal motion

An atom of mass m has U = Σ E·e·e*/(m·ω²), averaged over the mesh's wave vectors and summed over the branches, where E is a mode's energy with its zero-point part and e the atom's part of its eigenvector. These come from the learned potential's harmonic phonons, on a mesh of 12×6×6. A finite mesh misses a little of the longest waves' motion. At 300 K the distinct sites have the following, in Å², with B = 8π²U for the mean.

| Element and Wyckoff letter | x | y | z | Least U | Middle | Greatest | Mean U | B |
| --- | --- | --- | --- | --- | --- | --- | --- | --- |
| F a | 0.4349 | 0.8840 | 0.9277 | 0.0090 | 0.0165 | 0.0209 | 0.0155 | 1.22 |
| F a | 0.3397 | 0.1844 | 0.1934 | 0.0093 | 0.0218 | 0.0321 | 0.0211 | 1.66 |
| F a | 0.2167 | 0.9964 | 0.3254 | 0.0089 | 0.0151 | 0.0272 | 0.0171 | 1.35 |
| F a | 0.7936 | 0.6624 | 0.9950 | 0.0091 | 0.0171 | 0.0247 | 0.0169 | 1.34 |
| F a | 0.7118 | 0.3968 | 0.0255 | 0.0107 | 0.0155 | 0.0295 | 0.0186 | 1.46 |
| F a | 0.6854 | 0.0349 | 0.7942 | 0.0093 | 0.0165 | 0.0282 | 0.0180 | 1.42 |
| F a | 0.9038 | 0.6615 | 0.2284 | 0.0103 | 0.0144 | 0.0217 | 0.0155 | 1.22 |
| F a | 0.8976 | 0.8108 | 0.8420 | 0.0094 | 0.0153 | 0.0342 | 0.0197 | 1.55 |
| F a | 0.2240 | 0.8636 | 0.6856 | 0.0099 | 0.0141 | 0.0170 | 0.0137 | 1.08 |
| F a | 0.8513 | 0.4884 | 0.5673 | 0.0104 | 0.0143 | 0.0300 | 0.0182 | 1.44 |
| F a | 0.2831 | 0.7038 | 0.0956 | 0.0109 | 0.0147 | 0.0229 | 0.0162 | 1.28 |
| F a | 0.2402 | 0.4490 | 0.1603 | 0.0088 | 0.0166 | 0.0242 | 0.0166 | 1.31 |
| F a | 0.2385 | 0.3180 | 0.6118 | 0.0102 | 0.0138 | 0.0315 | 0.0185 | 1.46 |
| F a | 0.7134 | 0.4233 | 0.2731 | 0.0107 | 0.0162 | 0.0274 | 0.0181 | 1.43 |
| F a | 0.7831 | 0.1485 | 0.0789 | 0.0092 | 0.0233 | 0.0346 | 0.0224 | 1.77 |
| F a | 0.6870 | 0.9401 | 0.2460 | 0.0089 | 0.0168 | 0.0181 | 0.0146 | 1.16 |
| F a | 0.3080 | 0.1840 | 0.9586 | 0.0108 | 0.0135 | 0.0304 | 0.0182 | 1.44 |
| F a | 0.6613 | 0.7558 | 0.5959 | 0.0086 | 0.0150 | 0.0239 | 0.0158 | 1.25 |
| F a | 0.6366 | 0.1997 | 0.4537 | 0.0094 | 0.0138 | 0.0263 | 0.0165 | 1.30 |
| F a | 0.8856 | 0.9420 | 0.4858 | 0.0093 | 0.0145 | 0.0158 | 0.0132 | 1.04 |
| F a | 0.1457 | 0.4225 | 0.9111 | 0.0095 | 0.0186 | 0.0275 | 0.0186 | 1.46 |
| F a | 0.4379 | 0.0425 | 0.5683 | 0.0087 | 0.0152 | 0.0224 | 0.0154 | 1.22 |
| F a | 0.4386 | 0.7663 | 0.3694 | 0.0095 | 0.0158 | 0.0240 | 0.0165 | 1.30 |
| F a | 0.4645 | 0.6093 | 0.7225 | 0.0094 | 0.0138 | 0.0280 | 0.0171 | 1.35 |
| F a | 0.7274 | 0.3426 | 0.7163 | 0.0102 | 0.0215 | 0.0249 | 0.0189 | 1.49 |
| F a | 0.3494 | 0.4540 | 0.4600 | 0.0101 | 0.0183 | 0.0239 | 0.0174 | 1.38 |
| V a | 0.5194 | 0.2923 | 0.1180 | 0.0069 | 0.0081 | 0.0151 | 0.0101 | 0.79 |
| V a | 0.5468 | 0.4013 | 0.5883 | 0.0066 | 0.0092 | 0.0123 | 0.0094 | 0.74 |
| V a | 0.0123 | 0.5539 | 0.0617 | 0.0071 | 0.0092 | 0.0124 | 0.0096 | 0.76 |
| V a | 0.5664 | 0.8338 | 0.7673 | 0.0073 | 0.0084 | 0.0096 | 0.0085 | 0.67 |
| V a | 0.5466 | 0.9682 | 0.3992 | 0.0072 | 0.0082 | 0.0092 | 0.0082 | 0.65 |
| Sr a | 0.0725 | 0.1466 | 0.7216 | 0.0092 | 0.0108 | 0.0144 | 0.0115 | 0.91 |
| Sr a | 0.0425 | 0.6537 | 0.4484 | 0.0109 | 0.0116 | 0.0145 | 0.0123 | 0.97 |
| Sr a | 0.0520 | 0.9360 | 0.0885 | 0.0087 | 0.0117 | 0.0165 | 0.0123 | 0.97 |

| T (K) | Mean U of F | Mean U of V | Mean U of Sr |
| --- | --- | --- | --- |
| 0 | 0.0044 | 0.0017 | 0.0020 |
| 100 | 0.0072 | 0.0035 | 0.0044 |
| 200 | 0.0120 | 0.0063 | 0.0082 |
| 300 | 0.0172 | 0.0091 | 0.0120 |
| 400 | 0.0226 | 0.0120 | 0.0160 |
| 600 | 0.0335 | 0.0179 | 0.0239 |
| 900 | 0.0499 | 0.0267 | 0.0357 |

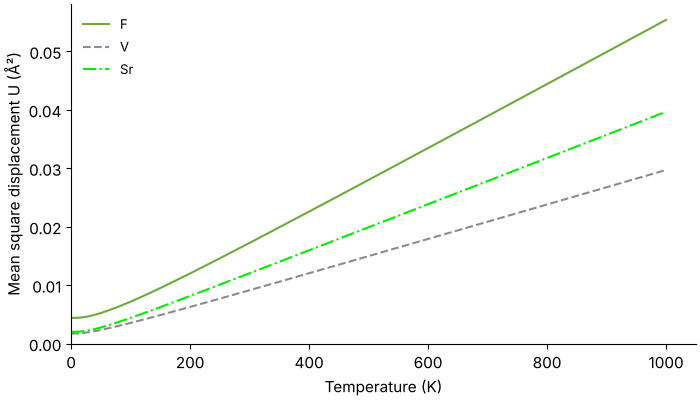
The harmonic mean square displacement along one direction in S3, averaged over directions and over each element's atoms. What remains at 0 K is zero-point motion.

#### The strongest X-ray line, worked through

For 1 1 −2, d = 3.7866 Å, so 2θ = 23.47° and sin θ/λ = 0.1320 per Å. Each element's sum is over its atoms in the calculated cell of 34, and holds their phases and thermal factors.

| Element | f (electrons) | Sum, real part | Imaginary part |
| --- | --- | --- | --- |
| F | 7.85 | −1.023 | −0.186 |
| V | 19.29 | −1.212 | −2.787 |
| Sr | 32.95 | 0.825 | −2.815 |

Adding f times each sum gives |F| = 148.1 electrons. The line's strength is |F|² times the number of equivalent reflections, 2, times the Lorentz and polarisation factor (1 + cos²2θ)/(sin²θ·cos θ) = 45.4. Neutrons have the same form without the factor 1 + cos²2θ.

#### Lines

From 2θ = 3.1° to 70°, 291 distinct reflections reach 1% of the strongest for X-rays or for neutrons. These are the 150 strongest. Reflections that overlap are listed apart.

| h k l | d (Å) | 2θ (°) | Equivalents | X-ray F (electrons) | X-ray strength (strongest = 100) | Neutron F (fm) | Neutron strength (strongest = 100) |
| --- | --- | --- | --- | --- | --- | --- | --- |
| 0 1 0 | 8.4229 | 10.49 | 2 | 26.6 | 16.7 | 8.0 | 5.5 |
| 0 1 −1 | 8.3522 | 10.58 | 2 | 26.1 | 15.8 | 6.7 | 3.8 |
| 0 1 1 | 5.3946 | 16.42 | 2 | 28.6 | 7.8 | 8.7 | 2.6 |
| 0 0 2 | 4.9378 | 17.95 | 2 | 71.2 | 40.3 | 15.3 | 7.0 |
| 1 0 −1 | 4.6387 | 19.12 | 2 | 42.0 | 12.3 | 7.8 | 1.6 |
| 0 2 −1 | 4.6320 | 19.15 | 2 | 51.7 | 18.6 | 9.3 | 2.3 |
| 1 −1 0 | 4.3906 | 20.21 | 2 | 46.8 | 13.6 | 10.7 | 2.7 |
| 1 1 −1 | 4.3229 | 20.53 | 2 | 57.4 | 19.8 | 10.1 | 2.3 |
| 1 0 1 | 4.2445 | 20.91 | 2 | 34.9 | 7.1 | 3.7 | 0.3 |
| 0 2 0 | 4.2114 | 21.08 | 2 | 29.7 | 5.0 | 6.3 | 0.9 |
| 1 −1 1 | 4.2022 | 21.13 | 2 | 51.6 | 15.1 | 9.6 | 2.0 |
| 1 1 0 | 4.1599 | 21.34 | 2 | 33.2 | 6.1 | 6.7 | 1.0 |
| −1 1 1 | 3.8454 | 23.11 | 2 | 96.2 | 43.6 | 15.0 | 4.1 |
| 1 1 −2 | 3.7866 | 23.47 | 2 | 148.1 | 100.0 | 19.8 | 6.9 |
| 1 0 −2 | 3.7084 | 23.98 | 2 | 38.9 | 6.6 | 5.5 | 0.5 |
| 0 1 2 | 3.6482 | 24.38 | 2 | 110.4 | 51.4 | 16.1 | 4.2 |
| 0 1 −3 | 3.6194 | 24.58 | 2 | 43.8 | 7.9 | 4.0 | 0.3 |
| 1 −1 2 | 3.4944 | 25.47 | 2 | 153.5 | 90.6 | 13.6 | 2.8 |
| 1 1 1 | 3.4800 | 25.58 | 2 | 85.1 | 27.6 | 14.7 | 3.2 |
| 1 −2 1 | 3.4110 | 26.10 | 2 | 68.8 | 17.3 | 13.9 | 2.8 |
| 0 2 −3 | 3.3599 | 26.51 | 2 | 54.5 | 10.5 | 8.4 | 1.0 |
| 1 2 −1 | 3.3569 | 26.53 | 2 | 91.0 | 29.2 | 14.6 | 3.0 |
| 1 −2 0 | 3.3112 | 26.90 | 2 | 98.8 | 33.4 | 4.8 | 0.3 |
| 0 0 3 | 3.2919 | 27.07 | 2 | 113.2 | 43.3 | 3.8 | 0.2 |
| 1 2 −2 | 3.2452 | 27.46 | 2 | 68.9 | 15.6 | 8.0 | 0.8 |
| 1 −2 2 | 3.1435 | 28.37 | 2 | 63.6 | 12.4 | 8.2 | 0.8 |
| 1 2 0 | 3.1154 | 28.63 | 2 | 80.5 | 19.5 | 5.8 | 0.4 |
| 1 1 −3 | 3.0646 | 29.12 | 2 | 46.9 | 6.4 | 14.8 | 2.5 |
| 0 3 −1 | 3.0561 | 29.20 | 2 | 142.1 | 58.0 | 8.7 | 0.9 |
| 0 3 −2 | 3.0459 | 29.30 | 2 | 45.8 | 6.0 | 5.5 | 0.3 |
| −1 2 1 | 2.9239 | 30.55 | 2 | 72.6 | 13.8 | 17.9 | 3.4 |
| 1 0 −3 | 2.8932 | 30.88 | 2 | 49.1 | 6.1 | 10.0 | 1.0 |
| 1 2 −3 | 2.8668 | 31.17 | 2 | 41.9 | 4.4 | 8.4 | 0.7 |
| 0 3 −3 | 2.7841 | 32.12 | 2 | 81.7 | 15.7 | 8.2 | 0.7 |
| 0 1 3 | 2.7075 | 33.06 | 2 | 68.7 | 10.4 | 5.3 | 0.3 |
| 0 2 2 | 2.6973 | 33.19 | 2 | 45.7 | 4.6 | 7.7 | 0.5 |
| 1 2 1 | 2.6936 | 33.23 | 2 | 91.7 | 18.3 | 9.1 | 0.8 |
| 0 2 −4 | 2.6695 | 33.54 | 2 | 67.9 | 9.8 | 7.7 | 0.5 |
| 1 −3 1 | 2.6402 | 33.93 | 2 | 57.7 | 6.9 | 32.9 | 9.5 |
| 1 0 3 | 2.6121 | 34.30 | 2 | 63.1 | 8.1 | 19.5 | 3.3 |
| −1 1 3 | 2.4950 | 35.97 | 2 | 27.7 | 1.4 | 22.2 | 3.9 |
| 2 0 0 | 2.4773 | 36.23 | 2 | 100.7 | 18.3 | 38.4 | 11.4 |
| 1 1 −4 | 2.4714 | 36.32 | 2 | 9.0 | 0.1 | 22.4 | 3.9 |
| 2 0 −1 | 2.4681 | 36.37 | 2 | 42.7 | 3.3 | 24.4 | 4.6 |
| 1 2 −4 | 2.4332 | 36.91 | 2 | 88.6 | 13.6 | 55.2 | 22.9 |
| 0 3 −4 | 2.4200 | 37.12 | 2 | 24.1 | 1.0 | 53.1 | 21.0 |
| 2 −1 0 | 2.4174 | 37.16 | 2 | 68.8 | 8.1 | 43.1 | 13.8 |
| 1 −3 3 | 2.3943 | 37.53 | 2 | 63.6 | 6.7 | 35.3 | 9.1 |
| 1 3 0 | 2.3805 | 37.76 | 2 | 49.6 | 4.0 | 23.3 | 3.9 |
| 2 1 −2 | 2.3195 | 38.79 | 2 | 78.8 | 9.6 | 64.7 | 28.7 |
| 2 0 −2 | 2.3194 | 38.79 | 2 | 52.3 | 4.2 | 7.5 | 0.4 |
| 1 0 −4 | 2.3142 | 38.88 | 2 | 26.1 | 1.1 | 48.2 | 15.9 |
| 1 2 2 | 2.2755 | 39.57 | 2 | 63.4 | 6.0 | 36.4 | 8.8 |
| 1 1 3 | 2.2724 | 39.63 | 2 | 128.5 | 24.4 | 123.1 | 100.0 |
| −1 3 1 | 2.2674 | 39.72 | 2 | 60.7 | 5.4 | 72.3 | 34.4 |
| 0 4 −1 | 2.2603 | 39.85 | 2 | 72.8 | 7.7 | 82.9 | 45.0 |
| 0 4 −3 | 2.2494 | 40.05 | 2 | 39.7 | 2.3 | 37.7 | 9.2 |
| 1 3 −4 | 2.2234 | 40.54 | 2 | 25.4 | 0.9 | 32.7 | 6.8 |
| 2 −2 1 | 2.1992 | 41.01 | 2 | 91.0 | 11.4 | 54.9 | 18.7 |
| 0 2 3 | 2.1887 | 41.21 | 2 | 32.4 | 1.4 | 36.2 | 8.0 |
| 2 2 −1 | 2.1701 | 41.58 | 2 | 66.2 | 5.8 | 34.7 | 7.3 |
| 0 2 −5 | 2.1689 | 41.61 | 2 | 24.5 | 0.8 | 39.3 | 9.3 |
| 2 2 −2 | 2.1615 | 41.76 | 2 | 95.4 | 12.0 | 94.4 | 53.5 |
| −2 1 2 | 2.1612 | 41.76 | 2 | 53.3 | 3.7 | 15.6 | 1.5 |
| 0 1 4 | 2.1408 | 42.18 | 2 | 4.7 | 0.0 | 30.1 | 5.4 |
| 0 1 −5 | 2.1303 | 42.40 | 2 | 67.7 | 5.8 | 21.3 | 2.6 |
| 1 −3 4 | 2.1287 | 42.43 | 2 | 128.9 | 21.1 | 99.7 | 58.1 |
| 2 0 2 | 2.1223 | 42.56 | 2 | 17.1 | 0.4 | 35.8 | 7.5 |
| 1 0 4 | 2.1183 | 42.65 | 2 | 81.7 | 8.4 | 43.8 | 11.1 |
| 0 4 0 | 2.1057 | 42.92 | 2 | 93.0 | 10.7 | 56.2 | 18.1 |
| 2 −2 2 | 2.1011 | 43.01 | 2 | 46.0 | 2.6 | 48.9 | 13.6 |
| 0 3 2 | 2.0945 | 43.16 | 2 | 66.6 | 5.4 | 5.1 | 0.1 |
| 2 0 −3 | 2.0937 | 43.17 | 2 | 81.8 | 8.2 | 4.6 | 0.1 |
| −2 2 1 | 2.0908 | 43.24 | 2 | 107.0 | 13.9 | 96.2 | 52.4 |
| 1 −4 1 | 2.0890 | 43.28 | 2 | 35.2 | 1.5 | 34.8 | 6.8 |
| 0 4 −4 | 2.0880 | 43.30 | 2 | 64.2 | 5.0 | 64.6 | 23.6 |
| −1 2 3 | 2.0851 | 43.36 | 2 | 54.6 | 3.6 | 16.8 | 1.6 |
| 2 2 0 | 2.0799 | 43.47 | 2 | 34.8 | 1.5 | 27.0 | 4.1 |
| 2 2 −3 | 2.0574 | 43.98 | 2 | 66.7 | 5.2 | 37.1 | 7.5 |
| 1 4 −3 | 2.0556 | 44.02 | 2 | 88.4 | 9.1 | 12.3 | 0.8 |
| −1 1 4 | 2.0501 | 44.14 | 2 | 44.2 | 2.3 | 25.2 | 3.4 |
| 1 −4 3 | 2.0408 | 44.35 | 2 | 106.8 | 13.1 | 13.4 | 1.0 |
| 1 1 −5 | 2.0350 | 44.48 | 2 | 164.5 | 30.9 | 98.0 | 51.7 |
| 1 4 −1 | 2.0254 | 44.71 | 2 | 100.1 | 11.3 | 73.6 | 28.9 |
| −1 3 2 | 1.9968 | 45.38 | 2 | 130.0 | 18.5 | 60.0 | 18.7 |
| 1 −4 0 | 1.9825 | 45.73 | 2 | 71.8 | 5.5 | 26.8 | 3.7 |
| 1 3 −5 | 1.9611 | 46.26 | 2 | 53.7 | 3.0 | 38.6 | 7.5 |
| 2 −3 1 | 1.9562 | 46.38 | 2 | 118.6 | 14.6 | 18.8 | 1.8 |
| −2 1 3 | 1.9376 | 46.85 | 2 | 82.8 | 7.0 | 13.6 | 0.9 |
| 1 −2 5 | 1.9246 | 47.19 | 2 | 65.0 | 4.2 | 22.8 | 2.5 |
| 2 2 1 | 1.9228 | 47.23 | 2 | 32.8 | 1.1 | 28.7 | 4.0 |
| 2 −3 2 | 1.9207 | 47.29 | 2 | 70.8 | 5.0 | 17.9 | 1.5 |
| 2 −3 0 | 1.9172 | 47.38 | 2 | 64.0 | 4.1 | 32.6 | 5.1 |
| 1 0 −5 | 1.9087 | 47.60 | 2 | 142.8 | 20.0 | 57.1 | 15.6 |
| 0 4 1 | 1.9040 | 47.73 | 2 | 83.7 | 6.8 | 21.7 | 2.2 |
| 1 −4 4 | 1.9023 | 47.77 | 2 | 74.4 | 5.4 | 24.3 | 2.8 |
| 2 3 −1 | 1.8941 | 47.99 | 2 | 137.5 | 18.2 | 39.9 | 7.5 |
| 2 2 −4 | 1.8933 | 48.01 | 2 | 81.9 | 6.4 | 17.6 | 1.5 |
| 1 1 4 | 1.8899 | 48.11 | 2 | 69.5 | 4.6 | 12.1 | 0.7 |
| 1 −1 5 | 1.8874 | 48.17 | 2 | 78.2 | 5.8 | 8.0 | 0.3 |
| 0 4 −5 | 1.8845 | 48.25 | 2 | 29.2 | 0.8 | 37.5 | 6.6 |
| 2 0 3 | 1.8820 | 48.32 | 2 | 125.7 | 15.0 | 37.9 | 6.7 |
| 2 3 −3 | 1.8811 | 48.35 | 2 | 127.0 | 15.3 | 42.0 | 8.2 |
| 1 3 2 | 1.8679 | 48.71 | 2 | 74.4 | 5.2 | 15.7 | 1.1 |
| 0 5 −2 | 1.8466 | 49.31 | 2 | 76.1 | 5.2 | 43.6 | 8.6 |
| 0 2 4 | 1.8241 | 49.96 | 2 | 98.9 | 8.6 | 38.4 | 6.5 |
| 2 −3 3 | 1.8217 | 50.03 | 2 | 96.4 | 8.1 | 34.6 | 5.3 |
| −2 3 1 | 1.8157 | 50.21 | 2 | 52.0 | 2.3 | 28.5 | 3.5 |
| 1 4 −5 | 1.7915 | 50.93 | 2 | 93.2 | 7.3 | 36.2 | 5.6 |
| −1 2 4 | 1.7753 | 51.43 | 2 | 82.8 | 5.6 | 30.2 | 3.8 |
| 2 −2 4 | 1.7472 | 52.32 | 2 | 104.0 | 8.5 | 39.8 | 6.5 |
| 1 5 −3 | 1.7241 | 53.08 | 2 | 58.7 | 2.6 | 32.0 | 4.1 |
| 1 3 −6 | 1.7194 | 53.23 | 2 | 73.2 | 4.1 | 4.6 | 0.1 |
| 1 1 −6 | 1.7157 | 53.36 | 2 | 66.7 | 3.4 | 40.5 | 6.5 |
| 1 5 −2 | 1.7156 | 53.36 | 2 | 95.7 | 6.9 | 29.7 | 3.5 |
| 2 2 −5 | 1.7095 | 53.56 | 2 | 71.6 | 3.8 | 8.9 | 0.3 |
| 1 −5 1 | 1.7074 | 53.64 | 2 | 88.9 | 5.9 | 9.0 | 0.3 |
| 2 −3 4 | 1.6853 | 54.40 | 2 | 101.3 | 7.4 | 33.5 | 4.3 |
| 1 5 −4 | 1.6816 | 54.52 | 2 | 72.0 | 3.7 | 32.4 | 4.0 |
| 0 4 −6 | 1.6800 | 54.58 | 2 | 55.0 | 2.2 | 41.1 | 6.4 |
| −2 3 2 | 1.6781 | 54.65 | 2 | 69.9 | 3.5 | 8.8 | 0.3 |
| 0 5 −5 | 1.6704 | 54.92 | 2 | 71.4 | 3.6 | 20.3 | 1.6 |
| 1 5 −1 | 1.6585 | 55.35 | 2 | 111.5 | 8.6 | 42.4 | 6.7 |
| 0 0 6 | 1.6459 | 55.81 | 2 | 103.4 | 7.3 | 26.5 | 2.6 |
| 2 4 −1 | 1.6367 | 56.15 | 2 | 68.4 | 3.1 | 43.5 | 6.9 |
| 1 −3 6 | 1.6336 | 56.27 | 2 | 102.8 | 7.1 | 41.6 | 6.3 |
| −3 1 1 | 1.6253 | 56.58 | 2 | 84.9 | 4.8 | 34.3 | 4.2 |
| 3 1 −2 | 1.6148 | 56.98 | 2 | 87.2 | 5.0 | 19.9 | 1.4 |
| 3 2 −1 | 1.5478 | 59.69 | 2 | 83.2 | 4.1 | 23.5 | 1.8 |
| 0 3 −7 | 1.5449 | 59.82 | 2 | 78.0 | 3.5 | 11.8 | 0.5 |
| 3 −1 2 | 1.5431 | 59.89 | 2 | 158.5 | 14.6 | 66.8 | 14.7 |
| −3 2 1 | 1.5394 | 60.05 | 2 | 86.6 | 4.3 | 29.0 | 2.8 |
| −1 3 4 | 1.5341 | 60.28 | 2 | 109.0 | 6.8 | 56.3 | 10.4 |
| 2 3 2 | 1.5309 | 60.42 | 2 | 82.7 | 3.9 | 30.9 | 3.1 |
| 0 6 −4 | 1.5229 | 60.77 | 2 | 98.1 | 5.4 | 13.7 | 0.6 |
| 3 −2 2 | 1.5191 | 60.94 | 2 | 57.0 | 1.8 | 33.7 | 3.7 |
| 0 1 −7 | 1.4967 | 61.95 | 2 | 85.8 | 4.0 | 26.6 | 2.2 |
| 1 5 −6 | 1.4915 | 62.19 | 2 | 55.4 | 1.6 | 33.1 | 3.4 |
| −1 4 3 | 1.4852 | 62.48 | 2 | 81.6 | 3.5 | 50.1 | 7.8 |
| 1 −6 3 | 1.4808 | 62.69 | 2 | 52.4 | 1.4 | 33.9 | 3.5 |
| 2 4 1 | 1.4564 | 63.86 | 2 | 88.5 | 4.0 | 28.4 | 2.4 |
| 2 0 −6 | 1.4466 | 64.35 | 2 | 94.9 | 4.5 | 36.9 | 4.0 |
| 3 2 1 | 1.4365 | 64.85 | 2 | 115.3 | 6.5 | 49.1 | 7.1 |
| 3 0 3 | 1.4148 | 65.97 | 2 | 63.9 | 1.9 | 42.5 | 5.2 |
| −3 1 4 | 1.3844 | 67.62 | 2 | 85.4 | 3.3 | 57.1 | 9.0 |
| 3 1 −5 | 1.3761 | 68.08 | 2 | 23.2 | 0.2 | 36.7 | 3.7 |
| 1 −6 0 | 1.3730 | 68.25 | 2 | 29.3 | 0.4 | 38.3 | 4.0 |
| 0 3 −8 | 1.3574 | 69.15 | 2 | 21.3 | 0.2 | 38.8 | 4.0 |
| 0 4 4 | 1.3486 | 69.66 | 2 | 86.5 | 3.1 | 52.6 | 7.4 |
| 0 2 −8 | 1.3455 | 69.85 | 2 | 75.6 | 2.4 | 49.6 | 6.5 |

### Limits

As a test, six supercells were drawn from the harmonic phonons' own distribution of displacements, with zero-point motion. This is the rms force that the harmonic constants miss in them, as a share of the whole, at the first of 100, 300 and 600 K where it passes 40%. The test's supercell is smaller than the phonons', and has harmonic constants of its own. A large share need not shift an element's mean frequency much.

| T (K) | All atoms of S3 | F | V | Sr |
| --- | --- | --- | --- | --- |
| 600 | 38% | 39% | 34% | 49% |

Texture, absorption, anomalous scattering and diffuse scattering are left out. The neutron pattern is the nuclei's alone, with no magnetic lines. For Sr in S3 49% of the rms force isn't harmonic at 600 K, so that element's motion is rough from there. No separate long-range electric term is added to the phonons, so the splitting of longitudinal from transverse optical modes is missing at Γ and rough near it.

## Local structure and the atoms' vibrations of polymorph S3

The phonons here are calculated in the learned interatomic potential that was used for the structure search.

Total scattering and X-ray absorption fine structure see distances between atoms, blurred by vibration. Neighbours tend to move together, so the blur is less than their separate motions would give. For two atoms joined by the unit vector d, the mean square relative displacement is σ² = d·U₁·d + d·U₂·d − 2⟨(d·u₁)(d·u₂)⟩, where U is an atom's own mean square displacement and the last term is summed over all the phonons with their phases.

### Polymorph S3

The phonons are the learned potential's, from a supercell of 2856 atoms and a mesh of 12×6×6 wave vectors. Distances are those of its static structure, with no thermal expansion.

#### Near contacts

Each row is a set of contacts that symmetry makes equal, in the first shell of its two elements. Two elements are listed if their shortest distance is within 1.25 times the larger of their nearest-neighbour distances. A shell ends at the widest gap in their distances that begins within 1.35 times the shortest. σ² is in Å². The last column is the share of the two atoms' separate motion at 300 K that their moving together removes.

| Pair | Length (Å) | In the primitive cell | σ² at 20 K | σ² at 100 K | σ² at 200 K | σ² at 300 K | σ² at 450 K | σ² at 600 K | Correlation |
| --- | --- | --- | --- | --- | --- | --- | --- | --- | --- |
| V–F | 1.757 | 1 | 0.0018 | 0.0018 | 0.0019 | 0.0020 | 0.0024 | 0.0028 | 90% |
| V–F | 1.763 | 1 | 0.0019 | 0.0019 | 0.0019 | 0.0021 | 0.0025 | 0.0030 | 89% |
| V–F | 1.763 | 1 | 0.0019 | 0.0019 | 0.0020 | 0.0022 | 0.0026 | 0.0031 | 89% |
| V–F | 1.766 | 1 | 0.0019 | 0.0019 | 0.0020 | 0.0022 | 0.0026 | 0.0032 | 87% |
| V–F | 1.771 | 1 | 0.0019 | 0.0020 | 0.0021 | 0.0023 | 0.0027 | 0.0033 | 87% |
| V–F | 1.773 | 1 | 0.0019 | 0.0019 | 0.0020 | 0.0022 | 0.0026 | 0.0031 | 89% |
| V–F | 1.780 | 1 | 0.0018 | 0.0019 | 0.0019 | 0.0021 | 0.0025 | 0.0029 | 88% |
| V–F | 1.785 | 1 | 0.0020 | 0.0020 | 0.0021 | 0.0023 | 0.0029 | 0.0035 | 86% |
| V–F | 1.786 | 1 | 0.0020 | 0.0020 | 0.0021 | 0.0023 | 0.0027 | 0.0033 | 89% |
| V–F | 1.791 | 1 | 0.0021 | 0.0021 | 0.0022 | 0.0025 | 0.0030 | 0.0037 | 88% |
| V–F | 1.792 | 1 | 0.0020 | 0.0021 | 0.0022 | 0.0024 | 0.0029 | 0.0036 | 86% |
| V–F | 1.802 | 1 | 0.0019 | 0.0019 | 0.0020 | 0.0022 | 0.0026 | 0.0032 | 90% |
| V–F | 1.803 | 1 | 0.0019 | 0.0020 | 0.0020 | 0.0022 | 0.0026 | 0.0032 | 90% |
| V–F | 1.807 | 1 | 0.0020 | 0.0020 | 0.0020 | 0.0022 | 0.0027 | 0.0032 | 88% |
| V–F | 1.811 | 1 | 0.0021 | 0.0021 | 0.0022 | 0.0024 | 0.0029 | 0.0036 | 87% |
| V–F | 1.814 | 1 | 0.0020 | 0.0020 | 0.0021 | 0.0023 | 0.0027 | 0.0033 | 87% |
| V–F | 1.815 | 1 | 0.0020 | 0.0020 | 0.0021 | 0.0023 | 0.0027 | 0.0033 | 89% |
| V–F | 1.826 | 1 | 0.0021 | 0.0021 | 0.0022 | 0.0025 | 0.0030 | 0.0037 | 87% |
| V–F | 1.847 | 1 | 0.0022 | 0.0022 | 0.0023 | 0.0026 | 0.0032 | 0.0039 | 87% |
| V–F | 1.858 | 1 | 0.0022 | 0.0022 | 0.0024 | 0.0026 | 0.0033 | 0.0040 | 87% |
| V–F | 1.905 | 1 | 0.0025 | 0.0026 | 0.0029 | 0.0035 | 0.0045 | 0.0056 | 82% |
| V–F | 1.907 | 1 | 0.0025 | 0.0025 | 0.0028 | 0.0032 | 0.0041 | 0.0052 | 81% |
| V–F | 1.913 | 1 | 0.0025 | 0.0026 | 0.0028 | 0.0033 | 0.0042 | 0.0053 | 82% |
| V–F | 1.930 | 1 | 0.0027 | 0.0028 | 0.0032 | 0.0038 | 0.0050 | 0.0063 | 80% |
| V–F | 1.947 | 1 | 0.0027 | 0.0027 | 0.0031 | 0.0038 | 0.0049 | 0.0062 | 82% |
| V–F | 1.950 | 1 | 0.0026 | 0.0027 | 0.0031 | 0.0037 | 0.0048 | 0.0061 | 84% |
| V–F | 1.954 | 1 | 0.0027 | 0.0027 | 0.0031 | 0.0037 | 0.0049 | 0.0062 | 83% |
| V–F | 1.970 | 1 | 0.0028 | 0.0030 | 0.0034 | 0.0042 | 0.0056 | 0.0071 | 78% |
| V–F | 1.992 | 1 | 0.0029 | 0.0031 | 0.0036 | 0.0045 | 0.0060 | 0.0076 | 76% |
| V–F | 1.995 | 1 | 0.0029 | 0.0030 | 0.0036 | 0.0044 | 0.0059 | 0.0075 | 76% |
| Sr–F | 2.411 | 1 | 0.0032 | 0.0037 | 0.0052 | 0.0069 | 0.0097 | 0.0126 | 65% |
| Sr–F | 2.423 | 1 | 0.0037 | 0.0043 | 0.0059 | 0.0079 | 0.0112 | 0.0147 | 67% |
| Sr–F | 2.427 | 1 | 0.0037 | 0.0042 | 0.0058 | 0.0078 | 0.0110 | 0.0144 | 67% |
| Sr–F | 2.438 | 1 | 0.0036 | 0.0041 | 0.0056 | 0.0075 | 0.0106 | 0.0139 | 69% |
| Sr–F | 2.444 | 1 | 0.0038 | 0.0044 | 0.0060 | 0.0081 | 0.0116 | 0.0151 | 67% |
| Sr–F | 2.450 | 1 | 0.0040 | 0.0046 | 0.0065 | 0.0089 | 0.0126 | 0.0165 | 67% |
| Sr–F | 2.469 | 1 | 0.0043 | 0.0049 | 0.0069 | 0.0094 | 0.0134 | 0.0175 | 60% |
| Sr–F | 2.484 | 1 | 0.0038 | 0.0047 | 0.0069 | 0.0094 | 0.0135 | 0.0177 | 55% |
| Sr–F | 2.496 | 1 | 0.0040 | 0.0049 | 0.0074 | 0.0102 | 0.0147 | 0.0193 | 58% |
| Sr–F | 2.499 | 1 | 0.0044 | 0.0055 | 0.0082 | 0.0114 | 0.0165 | 0.0216 | 55% |
| Sr–F | 2.503 | 1 | 0.0038 | 0.0046 | 0.0067 | 0.0092 | 0.0131 | 0.0172 | 57% |
| Sr–F | 2.506 | 1 | 0.0043 | 0.0053 | 0.0077 | 0.0107 | 0.0153 | 0.0201 | 57% |
| Sr–F | 2.518 | 1 | 0.0046 | 0.0055 | 0.0080 | 0.0110 | 0.0159 | 0.0209 | 54% |
| Sr–F | 2.538 | 1 | 0.0049 | 0.0059 | 0.0089 | 0.0124 | 0.0178 | 0.0235 | 54% |
| Sr–F | 2.540 | 1 | 0.0043 | 0.0054 | 0.0082 | 0.0114 | 0.0165 | 0.0216 | 50% |
| Sr–F | 2.550 | 1 | 0.0052 | 0.0064 | 0.0097 | 0.0135 | 0.0195 | 0.0257 | 51% |
| Sr–F | 2.602 | 1 | 0.0047 | 0.0066 | 0.0106 | 0.0150 | 0.0218 | 0.0288 | 41% |
| Sr–F | 2.607 | 1 | 0.0055 | 0.0074 | 0.0119 | 0.0169 | 0.0246 | 0.0325 | 41% |
| Sr–F | 2.623 | 1 | 0.0054 | 0.0071 | 0.0111 | 0.0156 | 0.0227 | 0.0300 | 37% |
| Sr–F | 2.631 | 1 | 0.0048 | 0.0074 | 0.0124 | 0.0178 | 0.0260 | 0.0344 | 30% |
| Sr–F | 2.635 | 1 | 0.0048 | 0.0072 | 0.0118 | 0.0168 | 0.0245 | 0.0324 | 37% |
| Sr–F | 2.640 | 1 | 0.0048 | 0.0076 | 0.0128 | 0.0183 | 0.0268 | 0.0355 | 30% |
| Sr–F | 2.656 | 1 | 0.0048 | 0.0073 | 0.0121 | 0.0172 | 0.0252 | 0.0333 | 29% |
| Sr–F | 2.677 | 1 | 0.0059 | 0.0083 | 0.0135 | 0.0193 | 0.0283 | 0.0373 | 26% |

Where a shell is narrow, a measurement sees its thermal σ² and the static variance of its lengths added together. By kind, and split at any gap of over 0.2 Å, these are:

| Pair | Contacts in the primitive cell | Mean length (Å) | Static variance (Å²) | Thermal σ² at 20 K (Å²) | At 300 K | Range of lengths (Å) | Range of σ² at 300 K |
| --- | --- | --- | --- | --- | --- | --- | --- |
| V–F | 30 | 1.846 | 0.0059 | 0.0022 | 0.0028 | 1.757 to 1.995 | 0.0020 to 0.0045 |
| Sr–F | 24 | 2.532 | 0.0066 | 0.0044 | 0.0122 | 2.411 to 2.677 | 0.0069 to 0.0193 |

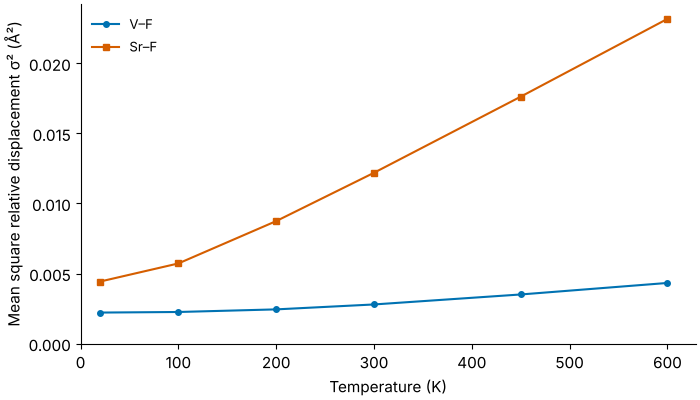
The mean σ² of each kind of near contact in S3. A stiff bond has a small value that rises slowly.

#### Pair distribution

Every pair within 13.5 Å adds a Gaussian of variance σ² at its distance. With ρᵢⱼ(r) the pairs of two elements per Å and per atom, each counted from both of its atoms, ρ the atoms per Å³ and w an element's weight, G(r) = Σ wᵢ·wⱼ·ρᵢⱼ(r)/(⟨w⟩²·r) − 4πr·ρ. Here ρ = 1/13.326. For X-rays w is taken as the atomic number, and for neutrons it is the natural element's scattering length in pymatgen's table. That length is negative for V, whose pairs with the other elements give negative peaks. At 300 K, in 1/Å²:

| r (Å) | X-rays | neutrons |
| --- | --- | --- |
| 1.20 | −1.13 | −1.13 |
| 1.30 | −1.23 | −1.23 |
| 1.40 | −1.32 | −1.32 |
| 1.50 | −1.41 | −1.41 |
| 1.60 | −1.50 | −1.51 |
| 1.70 | −0.38 | −1.70 |
| 1.80 | 3.77 | −2.14 |
| 1.90 | 0.71 | −1.99 |
| 2.00 | −0.54 | −2.00 |
| 2.10 | −1.81 | −1.99 |
| 2.20 | −1.99 | −1.99 |
| 2.30 | −1.37 | −1.28 |
| 2.40 | 0.73 | 1.76 |
| 2.50 | 2.61 | 6.13 |
| 2.60 | 2.25 | 7.12 |
| 2.70 | 0.58 | 4.49 |
| 2.80 | −0.82 | 1.90 |
| 2.90 | −1.62 | 0.34 |
| 3.00 | −1.97 | −0.49 |
| 3.10 | −2.00 | −0.85 |
| 3.20 | −1.80 | −0.97 |
| 3.30 | −1.35 | −1.05 |
| 3.40 | −0.69 | −1.12 |
| 3.50 | −0.34 | −0.77 |
| 3.60 | −0.10 | −1.08 |
| 3.70 | 0.13 | −1.04 |
| 3.80 | 0.08 | −1.28 |
| 3.90 | 0.65 | −2.05 |
| 4.00 | 1.21 | −2.11 |
| 4.10 | 1.55 | −1.73 |
| 4.20 | 1.27 | −1.10 |
| 4.30 | 1.08 | −0.43 |
| 4.40 | 1.10 | 0.15 |
| 4.50 | 0.80 | 0.69 |
| 4.60 | 0.52 | 1.28 |
| 4.70 | 0.46 | 1.91 |
| 4.80 | 0.73 | 2.49 |
| 4.90 | 1.26 | 2.78 |
| 5.00 | 1.37 | 2.41 |
| 5.10 | 0.54 | 1.44 |
| 5.20 | −0.61 | 0.44 |
| 5.30 | −1.25 | −0.17 |
| 5.40 | −1.26 | −0.45 |
| 5.50 | −1.09 | −0.56 |
| 5.60 | −0.92 | −0.66 |
| 5.70 | −0.68 | −0.86 |
| 5.80 | −0.54 | −1.13 |
| 5.90 | −0.59 | −1.35 |
| 6.00 | −0.54 | −1.36 |
| 6.10 | −0.35 | −1.15 |
| 6.20 | −0.27 | −0.94 |
| 6.30 | −0.30 | −0.76 |
| 6.40 | −0.23 | −0.56 |
| 6.50 | 0.13 | −0.30 |
| 6.60 | 0.59 | −0.03 |
| 6.70 | 0.66 | 0.26 |
| 6.80 | 0.38 | 0.62 |
| 6.90 | 0.21 | 1.07 |
| 7.00 | 0.22 | 1.55 |
| 7.10 | 0.13 | 1.79 |
| 7.20 | −0.07 | 1.56 |
| 7.30 | −0.33 | 0.94 |
| 7.40 | −0.60 | 0.25 |
| 7.50 | −0.68 | −0.21 |
| 7.60 | −0.54 | −0.42 |
| 7.70 | −0.33 | −0.57 |
| 7.80 | −0.19 | −0.77 |
| 7.90 | 0.13 | −0.90 |
| 8.00 | 0.89 | −0.78 |

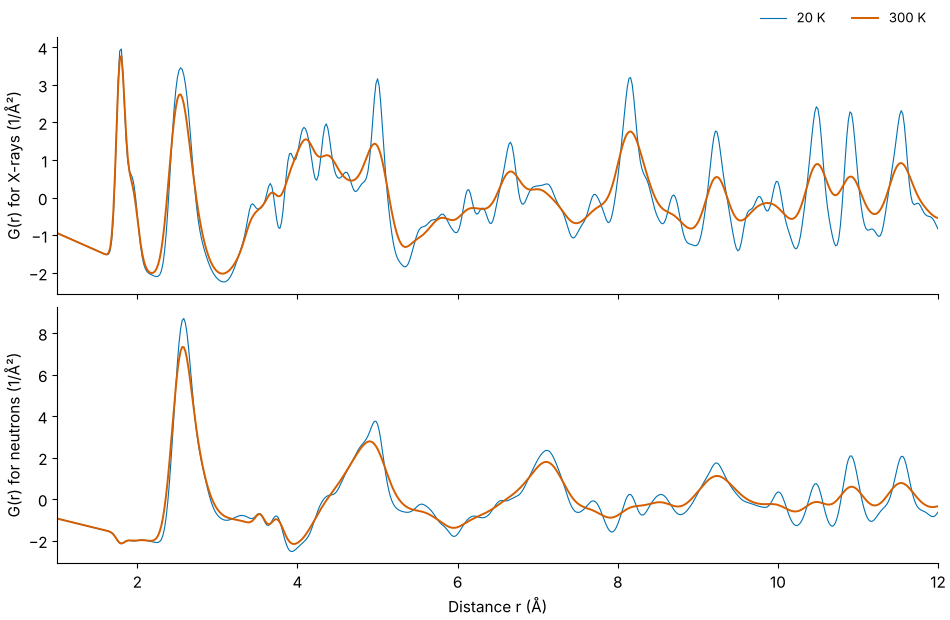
The reduced pair distribution function of S3 at 20 and 300 K, weighted for X-rays and for neutrons. The peaks' widths come from harmonic vibration alone, with no instrument's blur.

#### Kinetic energies and isotopes

An atom's kinetic energy K is half of its share of every mode's energy, and its mean force constant is its mass times its mean square angular frequency. K exceeds the classical 3kT/2 by an amount that, when hot, goes as the force constant over the mass, so among one element's sites the stiffest draws the heavy isotopes most. Modes too soft to count elsewhere are given their classical energy here. For a nominal isotope one unit heavier than the element's mean mass m, whether or not it has one, ln β = (K/kT − 3/2)/(m + 1), to first order in the mass. For the first site below at 300 K that is (47.901/25.852 − 1.5)/(19.00 + 1) = 17.65×10⁻³. Between two phases at equilibrium the difference of their 1000 ln β is the vibrational part of the fractionation, per thousand. In the heaviest elements the nucleus's size matters more.

| Element | Atoms | Nearest neighbour (Å) | K at 20 K (meV) | K at 300 K | K at 600 K | Force constant (N/m) | 1000 ln β at 300 K | At 600 K |
| --- | --- | --- | --- | --- | --- | --- | --- | --- |
| F | 1 | 1.771 | 28.867 | 47.901 | 82.497 | 153 | 17.65 | 4.78 |
| F | 1 | 1.802 | 29.335 | 48.133 | 82.611 | 157 | 18.09 | 4.89 |
| F | 1 | 1.814 | 29.980 | 48.226 | 82.639 | 157 | 18.28 | 4.92 |
| F | 1 | 1.780 | 30.304 | 48.771 | 82.998 | 169 | 19.33 | 5.26 |
| F | 1 | 1.950 | 29.810 | 47.667 | 82.264 | 145 | 17.19 | 4.55 |
| F | 1 | 1.826 | 28.940 | 47.475 | 82.199 | 143 | 16.82 | 4.49 |
| F | 1 | 1.786 | 30.938 | 48.698 | 82.904 | 166 | 19.19 | 5.17 |
| F | 1 | 1.807 | 30.086 | 48.357 | 82.718 | 160 | 18.53 | 4.99 |
| F | 1 | 1.913 | 27.738 | 46.260 | 81.479 | 120 | 14.47 | 3.79 |
| F | 1 | 1.763 | 29.752 | 48.502 | 82.841 | 164 | 18.81 | 5.11 |
| F | 1 | 1.803 | 30.617 | 48.588 | 82.847 | 164 | 18.97 | 5.12 |
| F | 1 | 1.947 | 29.758 | 47.510 | 82.171 | 142 | 16.89 | 4.46 |
| F | 1 | 1.773 | 29.498 | 48.312 | 82.722 | 160 | 18.44 | 5.00 |
| F | 1 | 1.763 | 28.948 | 48.086 | 82.611 | 157 | 18.00 | 4.89 |
| F | 1 | 1.815 | 28.409 | 47.743 | 82.394 | 150 | 17.34 | 4.68 |
| F | 1 | 1.766 | 29.049 | 48.043 | 82.586 | 156 | 17.92 | 4.86 |
| F | 1 | 1.791 | 29.157 | 47.750 | 82.369 | 149 | 17.35 | 4.65 |
| F | 1 | 1.785 | 30.705 | 48.615 | 82.859 | 164 | 19.03 | 5.13 |
| F | 1 | 1.905 | 30.423 | 47.966 | 82.427 | 150 | 17.77 | 4.71 |
| F | 1 | 1.907 | 27.730 | 46.290 | 81.499 | 121 | 14.53 | 3.81 |
| F | 1 | 1.757 | 30.189 | 48.815 | 83.038 | 171 | 19.41 | 5.30 |
| F | 1 | 1.792 | 30.563 | 48.471 | 82.770 | 162 | 18.75 | 5.04 |
| F | 1 | 1.811 | 28.496 | 47.422 | 82.192 | 143 | 16.72 | 4.48 |
| F | 1 | 1.930 | 30.082 | 47.699 | 82.271 | 145 | 17.26 | 4.56 |
| F | 1 | 1.847 | 27.611 | 46.942 | 81.911 | 134 | 15.79 | 4.21 |
| F | 1 | 1.858 | 27.942 | 46.892 | 81.865 | 133 | 15.69 | 4.17 |
| V | 1 | 1.763 | 35.281 | 51.633 | 84.568 | 586 | 9.57 | 2.61 |
| V | 1 | 1.763 | 34.682 | 51.206 | 84.318 | 564 | 9.26 | 2.52 |
| V | 1 | 1.757 | 35.291 | 51.922 | 84.775 | 605 | 9.79 | 2.69 |
| V | 1 | 1.771 | 35.053 | 51.508 | 84.497 | 579 | 9.48 | 2.58 |
| V | 1 | 1.766 | 35.080 | 51.554 | 84.528 | 582 | 9.51 | 2.60 |
| Sr | 1 | 2.484 | 11.378 | 40.131 | 78.244 | 96 | 0.59 | 0.15 |
| Sr | 1 | 2.423 | 11.050 | 40.095 | 78.226 | 94 | 0.57 | 0.15 |
| Sr | 1 | 2.411 | 12.156 | 40.425 | 78.395 | 117 | 0.72 | 0.18 |

### Limits

As a test, six supercells were drawn from the harmonic phonons' own distribution of displacements, with zero-point motion. This is the rms force that the harmonic constants miss in them, as a share of the whole, at the first of 100, 300 and 600 K where it passes 40%. The test's supercell is smaller than the phonons', and has harmonic constants of its own. A large share need not shift an element's mean frequency much.

| T (K) | All atoms of S3 | F | V | Sr |
| --- | --- | --- | --- | --- |
| 600 | 38% | 39% | 34% | 49% |

The motion is harmonic, so the peaks are symmetric. These values have no error bar of their own. The potential has no spins, so magnetic order, its heat capacity and its coupling to the lattice are left out. For Sr in S3 49% of the rms force isn't harmonic at 600 K, so that element's motion is rough from there. No separate long-range electric term is added to the phonons, so the splitting of longitudinal from transverse optical modes is missing at Γ and rough near it.

## Optical properties of Sr3V5F26 in polymorph S3

It is one ordered structure, in space group P1.

#### Set-up

The cell has 34 atoms, and these vectors in Å, which fix the axes x, y and z and all fractional coordinates: a₁ = (4.9434, -0.0100, -0.0115); a₂ = (-0.0825, 9.2424, -0.0027); a₃ = (-1.0169, -4.5822, 9.7813). The ground state is that of r²SCAN+rVV10 in VASP, at 600 eV on a 5×3×3 mesh, with 277 valence electrons. A Hubbard U − J of 4.5 eV on the d shell of V is added, as calculated in VASP for this composition, chosen within the range tried to match HSE06's gap, and the structure is kept as it was relaxed, without a U and with the relaxation's own spins. The spins are in the lowest collinear order that was found for a cell of 34 atoms, with opposed sublattices.

```
       N       E                     dE             d eps       ncg     rms          rms(c)
DAV:   1     0.749592678852E+04    0.74959E+04   -0.13495E+05 17208   0.209E+03
DAV:   2     0.130725914955E+04   -0.61887E+04   -0.59923E+04 22131   0.121E+03
DAV:   3    -0.153934851959E+03   -0.14612E+04   -0.13630E+04 29673   0.614E+02
DAV:   4    -0.452310822045E+03   -0.29838E+03   -0.29143E+03 31437   0.350E+02
DAV:   5    -0.488868886229E+03   -0.36558E+02   -0.35912E+02 31419   0.105E+02
DAV:   6    -0.494427891383E+03   -0.55590E+01   -0.53783E+01 31437   0.436E+01    0.544E+01
DAV:   7    -0.321343609024E+03    0.17308E+03   -0.15636E+02 28287   0.819E+01    0.304E+01
DAV:   8    -0.312466995529E+03    0.88766E+01   -0.84002E+01 30195   0.616E+01    0.207E+01
DAV:   9    -0.314550883153E+03   -0.20839E+01   -0.89191E+00 30816   0.230E+01    0.200E+01
DAV:  10    -0.315423870287E+03   -0.87299E+00   -0.21316E+00 31050   0.118E+01    0.115E+01
DAV:  11    -0.315813260069E+03   -0.38939E+00   -0.91859E-01 29214   0.116E+01    0.352E+00
DAV:  12    -0.315912551787E+03   -0.99292E-01   -0.27350E-01 30879   0.512E+00    0.230E+00
DAV:  13    -0.315911619287E+03    0.93250E-03   -0.97177E-02 30321   0.477E+00    0.132E+00
DAV:  14    -0.315926046928E+03   -0.14428E-01   -0.24666E-02 30339   0.152E+00    0.861E-01
DAV:  15    -0.315925964788E+03    0.82140E-04   -0.13258E-02 29808   0.156E+00    0.304E-01
DAV:  16    -0.315927823205E+03   -0.18584E-02   -0.62457E-03 31464   0.615E-01    0.230E-01
DAV:  17    -0.315928529357E+03   -0.70615E-03   -0.14464E-03 31464   0.265E-01    0.213E-01
DAV:  18    -0.315929717819E+03   -0.11885E-02   -0.25750E-03 16857   0.267E-01    0.192E-01
DAV:  19    -0.315933211884E+03   -0.34941E-02   -0.26792E-02 30051   0.763E-01    0.176E-01
DAV:  20    -0.315934624918E+03   -0.14130E-02   -0.48676E-03 24786   0.340E-01    0.170E-01
DAV:  21    -0.315938429211E+03   -0.38043E-02   -0.45714E-02 29313   0.985E-01    0.151E-01
DAV:  22    -0.315943670289E+03   -0.52411E-02   -0.24364E-01 30420   0.230E+00    0.181E-01
DAV:  23    -0.315945153056E+03   -0.14828E-02   -0.48296E-03 30312   0.394E-01    0.143E-01
DAV:  24    -0.315945384455E+03   -0.23140E-03   -0.28152E-04 18270   0.148E-01    0.114E-01
DAV:  25    -0.315947879197E+03   -0.24947E-02   -0.13658E-01 29511   0.173E+00    0.134E-01
DAV:  26    -0.315948966581E+03   -0.10874E-02   -0.67584E-03 31455   0.373E-01    0.107E-01
DAV:  27    -0.315949076279E+03   -0.10970E-03   -0.28821E-04 16641   0.135E-01    0.877E-02
DAV:  28    -0.315949720148E+03   -0.64387E-03   -0.15429E-02 28764   0.588E-01    0.891E-02
DAV:  29    -0.315949903733E+03   -0.18358E-03   -0.10212E-03 20547   0.160E-01    0.804E-02
DAV:  30    -0.315949996109E+03   -0.92377E-04   -0.54072E-04 19737   0.109E-01    0.753E-02
DAV:  31    -0.315950234556E+03   -0.23845E-03   -0.58597E-03 20385   0.340E-01    0.677E-02
DAV:  32    -0.315950400252E+03   -0.16570E-03   -0.25486E-03 25956   0.219E-01    0.555E-02
DAV:  33    -0.315950439021E+03   -0.38770E-04   -0.17163E-04 15372   0.735E-02    0.511E-02
DAV:  34    -0.315950464242E+03   -0.25221E-04   -0.52762E-04 15300   0.151E-01    0.429E-02
DAV:  35    -0.315950620430E+03   -0.15619E-03   -0.83194E-03 23877   0.416E-01    0.411E-02
DAV:  36    -0.315950704631E+03   -0.84201E-04   -0.98789E-04 22212   0.141E-01    0.382E-02
DAV:  37    -0.315950729366E+03   -0.24735E-04   -0.27159E-04 15984   0.860E-02    0.347E-02
DAV:  38    -0.315950790253E+03   -0.60887E-04   -0.35589E-03 23841   0.272E-01    0.396E-02
DAV:  39    -0.315950866364E+03   -0.76111E-04   -0.10065E-03 22698   0.148E-01    0.500E-02
DAV:  40    -0.315950893881E+03   -0.27517E-04   -0.32746E-04 14436   0.928E-02    0.481E-02
DAV:  41    -0.315950928591E+03   -0.34710E-04   -0.57897E-04 13833   0.138E-01    0.304E-02
DAV:  42    -0.315950949482E+03   -0.20891E-04   -0.54239E-04 17703   0.115E-01    0.204E-02
DAV:  43    -0.315950968171E+03   -0.18689E-04   -0.40941E-04 15921   0.105E-01    0.140E-02
DAV:  44    -0.315950978652E+03   -0.10481E-04   -0.17236E-04 14634   0.687E-02    0.963E-03
DAV:  45    -0.315950982418E+03   -0.37667E-05   -0.53337E-05 13635   0.477E-02
   1 F= -.31595098E+03 E0= -.31595098E+03  d E =-.374371E-14  mag=    -1.0000
```

Its density was then held while many empty bands were found on other meshes. ε₂ is the sum of the squared dipoles of all the vertical transitions at each energy, broadened by Gaussians of 0.1 eV, since tetrahedra need too much memory in so large a cell. This treats electrons and holes as independent, so it has no excitons, no local fields and no transitions that need a phonon. These are the optical run's main settings.

```
ENCUT = 600
NBANDS = 275
ISMEAR = 0
SIGMA = 0.1
ISPIN = 2
LDAU = True
LDAUL = -1 2 -1
LDAUU = 0.0 4.5 0.0
METAGGA = R2SCAN
LUSE_VDW = True
BPARAM = 11.95
CPARAM = 0.0093
ICHARG = 11
LOPTICS = True
OMEGAMAX = 120
NEDOS = 12001
CSHIFT = 1e-06
```

#### Convergence

On the 4×2×1 mesh VASP's real part begins with the static tensor:

```
  frequency dependent      REAL DIELECTRIC FUNCTION (independent particle, no local field effects) density-density
     E(ev)        X           Y           Z
    0.000000    2.569359    2.504103    2.621803
```

On the 5×3×2 mesh VASP's real part begins with the static tensor:

```
  frequency dependent      REAL DIELECTRIC FUNCTION (independent particle, no local field effects) density-density
     E(ev)        X           Y           Z
    0.000000    2.587498    2.521490    2.638094
```

| Mesh | Distinct points | Bands | Complete to (eV) | Least direct gap (eV) | ε₁(0) along x | Along y | Along z | Mean |
| --- | --- | --- | --- | --- | --- | --- | --- | --- |
| 4×2×1 | 6 | 285 | 28.58 | 3.392 | 2.569 | 2.504 | 2.622 | 2.565 |
| 5×3×2 | 16 | 300 | 30.13 | 3.392 | 2.587 | 2.521 | 2.638 | 2.582 |

A run is complete up to its top band's lowest level, measured from the valence top. VASP rounds the number of bands up to suit its processors, so two meshes can have unlike numbers. The finer mesh is the one used from here on. As a check, the static limit was also summed directly from the dipoles at the mesh's points, as ε = 1 + (8π e²/V) Σ w r²/ΔE, where r² is the squared dipole as a mean over x, y and z, with e² = 14.400 eV Å, V = 446.72 Å³ and w each point's weight with its spins. That gives 2.582, against 2.582 from VASP. Up to 26 eV, where both runs are complete, this sum is 2.461 on the coarser mesh and 2.459 on the finer. The table shows how this sum and the oscillator strengths build up with the transitions' energy.

| Up to (eV) | ε₁(0) so far | Electrons' worth of strength |
| --- | --- | --- |
| 4 | 1.004 | 0.02 |
| 5 | 1.050 | 0.36 |
| 6 | 1.240 | 2.26 |
| 7 | 1.389 | 4.27 |
| 8 | 1.536 | 6.98 |
| 9 | 1.731 | 11.57 |
| 10 | 1.862 | 15.41 |
| 11 | 1.912 | 17.15 |
| 12 | 1.954 | 18.97 |
| 14 | 2.054 | 24.42 |
| 16 | 2.123 | 29.43 |
| 18 | 2.174 | 34.17 |
| 20 | 2.229 | 40.65 |
| 22 | 2.287 | 48.91 |
| 24 | 2.374 | 64.09 |
| 26 | 2.459 | 81.15 |
| 28 | 2.497 | 90.04 |
| 30 | 2.525 | 97.66 |
| all | 2.582 | 125.93 |

A complete set of bands would give about the cell's 277 electrons, so 151 are missing, all in transitions above 30.13 eV. One electron's strength at the energy ΔE adds (4π e² ħ²/mV)/ΔE² = 3.09 eV²/ΔE² to the static permittivity. So the permittivity here is too low, by at most 151 × 3.09/30.13² = 0.51, and by less as far as those transitions lie higher.

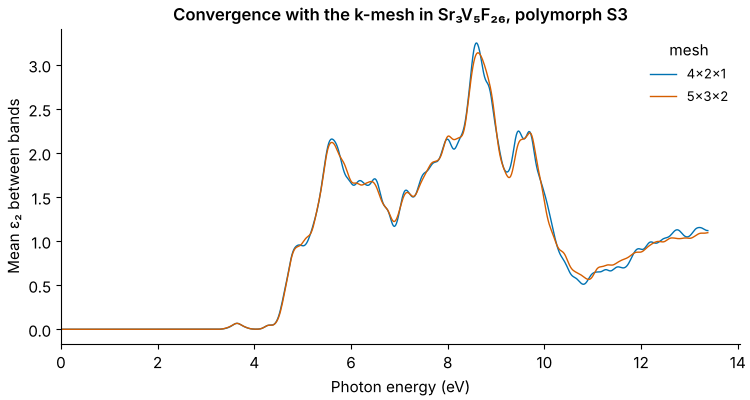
The mean ε₂ of transitions between bands on each k-mesh, as calculated, with no shift and no further smoothing.

#### The gap

The band edges were sought on the finer mesh and in a further run at the held density, at Γ and at the points where the band edges lay without a U. These are VASP's levels in eV round the gap, where the edges and the least direct gap lie.

```
 spin component 2
 k-point     3 :       0.0000    0.3333    0.0000
  band No.  band energies     occupation
    138      -0.3225      1.00000
    139      -0.1929      1.00000
    140       3.1992      0.00000
    141       3.2712      0.00000
 spin component 1
 k-point     3 :       0.0000    0.3333    0.0000
  band No.  band energies     occupation
    137      -0.4694      1.00000
    138      -0.2559      1.00000
    139       3.1455      0.00000
    140       3.2069      0.00000
 spin component 2
 k-point     1 :       0.0000    0.0000    0.0000
  band No.  band energies     occupation
    138      -0.3337      1.00000
    139      -0.1947      1.00000
    140       3.1969      0.00000
    141       3.2720      0.00000
```

So r²SCAN+rVV10+U has the valence top at (0, 0.333, 0), spin 2 and the conduction bottom at (0, 0.333, 0), spin 1, and its gap is 3.1455 − (-0.1929) = 3.338 eV. The least direct gap is 3.392 eV, at Γ, spin 2.

A semilocal functional tends to make gaps too narrow, so the levels were calculated again in the hybrid HSE06, with no U. A gap needs fewer k-points than a spectrum does. It was run at 500 eV on a 3×2×2 mesh, with the points where the band edges lay without a U added at no weight where the mesh lacks them. r²SCAN+U was run first with the same settings and no rVV10, to give the starting orbitals and a gap to compare with.

```
 spin component 1
 k-point     1 :       0.0000    0.0000    0.0000
  band No.  band energies     occupation
    137      -0.4874      1.00000
    138      -0.2715      1.00000
    139       3.1520      0.00000
    140       3.2079      0.00000
 k-point     2 :       0.3333    0.0000    0.0000
  band No.  band energies     occupation
    137      -0.4720      1.00000
    138      -0.2685      1.00000
    139       3.1797      0.00000
    140       3.1983      0.00000
 k-point     3 :       0.0000    0.5000    0.0000
  band No.  band energies     occupation
    137      -0.4825      1.00000
    138      -0.2550      1.00000
    139       3.1499      0.00000
    140       3.2095      0.00000
 k-point     4 :       0.3333    0.5000    0.0000
  band No.  band energies     occupation
    137      -0.4763      1.00000
    138      -0.2682      1.00000
    139       3.1810      0.00000
    140       3.1994      0.00000
 k-point     5 :       0.0000    0.0000    0.5000
  band No.  band energies     occupation
    137      -0.4908      1.00000
    138      -0.2669      1.00000
    139       3.1529      0.00000
    140       3.2091      0.00000
 k-point     6 :       0.3333    0.0000    0.5000
  band No.  band energies     occupation
    137      -0.4725      1.00000
    138      -0.2658      1.00000
    139       3.1812      0.00000
    140       3.1982      0.00000
 k-point     7 :       0.0000    0.5000    0.5000
  band No.  band energies     occupation
    137      -0.4839      1.00000
    138      -0.2538      1.00000
    139       3.1515      0.00000
    140       3.2087      0.00000
 k-point     8 :       0.3333    0.5000    0.5000
  band No.  band energies     occupation
    137      -0.4756      1.00000
    138      -0.2671      1.00000
    139       3.1807      0.00000
    140       3.1998      0.00000
 k-point     9 :       0.0000    0.0000    0.3333
  band No.  band energies     occupation
    137      -0.4899      1.00000
    138      -0.2681      1.00000
    139       3.1526      0.00000
    140       3.2087      0.00000
 k-point    10 :       0.0000    0.3333    0.0000
  band No.  band energies     occupation
    137      -0.4837      1.00000
    138      -0.2590      1.00000
    139       3.1504      0.00000
    140       3.2092      0.00000
 spin component 2
 k-point     1 :       0.0000    0.0000    0.0000
  band No.  band energies     occupation
    138      -0.3492      1.00000
    139      -0.2176      1.00000
    140       3.2363      0.00000
    141       3.2804      0.00000
 k-point     2 :       0.3333    0.0000    0.0000
  band No.  band energies     occupation
    138      -0.3176      1.00000
    139      -0.2560      1.00000
    140       3.2452      0.00000
    141       3.3052      0.00000
 k-point     3 :       0.0000    0.5000    0.0000
  band No.  band energies     occupation
    138      -0.3348      1.00000
    139      -0.2148      1.00000
    140       3.2386      0.00000
    141       3.2794      0.00000
 k-point     4 :       0.3333    0.5000    0.0000
  band No.  band energies     occupation
    138      -0.3141      1.00000
    139      -0.2612      1.00000
    140       3.2455      0.00000
    141       3.3038      0.00000
 k-point     5 :       0.0000    0.0000    0.5000
  band No.  band energies     occupation
    138      -0.3436      1.00000
    139      -0.2208      1.00000
    140       3.2365      0.00000
    141       3.2775      0.00000
 k-point     6 :       0.3333    0.0000    0.5000
  band No.  band energies     occupation
    138      -0.3215      1.00000
    139      -0.2553      1.00000
    140       3.2436      0.00000
    141       3.3021      0.00000
 k-point     7 :       0.0000    0.5000    0.5000
  band No.  band energies     occupation
    138      -0.3385      1.00000
    139      -0.2173      1.00000
    140       3.2379      0.00000
    141       3.2760      0.00000
 k-point     8 :       0.3333    0.5000    0.5000
  band No.  band energies     occupation
    138      -0.3114      1.00000
    139      -0.2584      1.00000
    140       3.2432      0.00000
    141       3.2996      0.00000
 k-point     9 :       0.0000    0.0000    0.3333
  band No.  band energies     occupation
    138      -0.3450      1.00000
    139      -0.2200      1.00000
    140       3.2363      0.00000
    141       3.2782      0.00000
 k-point    10 :       0.0000    0.3333    0.0000
  band No.  band energies     occupation
    138      -0.3382      1.00000
    139      -0.2155      1.00000
    140       3.2380      0.00000
    141       3.2796      0.00000
```

Its gap is 3.1499 − (-0.2148) = 3.365 eV, and its least direct gap among these few points 3.405 eV. The hybrid then took these settings and cycles.

```
ENCUT = 500
NBANDS = 168
ISPIN = 2
GGA = PE
LHFCALC = True
HFSCREEN = 0.20787
PRECFOCK = Fast
```

```
       N       E                     dE             d eps       ncg     rms          rms(c)
DAV:   1    -0.283894754497E+03   -0.28389E+03   -0.36174E+00 10872   0.172E+01    0.310E+00
DAV:   2    -0.283891380540E+03    0.33740E-02   -0.36713E-01 12636   0.543E+00    0.423E+00
DAV:   3    -0.283891772233E+03   -0.39169E-03   -0.62659E-02 13308   0.212E+00    0.424E+00
DAV:   4    -0.283892598487E+03   -0.82625E-03   -0.72106E-03  9300   0.607E-01    0.352E+00
DAV:   5    -0.283891046936E+03    0.15516E-02   -0.30369E-03  6252   0.674E-01    0.266E+00
DAV:   6    -0.283890568810E+03    0.47813E-03   -0.21225E-03  4956   0.364E-01    0.205E+00
DAV:   7    -0.283890437537E+03    0.13127E-03   -0.23347E-03  4860   0.366E-01
   1 F= -.28389044E+03 E0= -.28389044E+03  d E =-.249361E-36  mag=    -1.0000
```

These are its levels at every point that was run.

```
 spin component 1
 k-point     1 :       0.0000    0.0000    0.0000
  band No.  band energies     occupation
    137      -0.4798      1.00000
    138      -0.3110      1.00000
    139       3.1459      0.00000
    140       3.2121      0.00000
 k-point     2 :       0.3333    0.0000    0.0000
  band No.  band energies     occupation
    137      -0.4770      1.00000
    138      -0.3081      1.00000
    139       3.1778      0.00000
    140       3.1998      0.00000
 k-point     3 :       0.0000    0.5000    0.0000
  band No.  band energies     occupation
    137      -0.4758      1.00000
    138      -0.3001      1.00000
    139       3.1429      0.00000
    140       3.2153      0.00000
 k-point     4 :       0.3333    0.5000    0.0000
  band No.  band energies     occupation
    137      -0.4785      1.00000
    138      -0.3087      1.00000
    139       3.1787      0.00000
    140       3.2016      0.00000
 k-point     5 :       0.0000    0.0000    0.5000
  band No.  band energies     occupation
    137      -0.4807      1.00000
    138      -0.3091      1.00000
    139       3.1468      0.00000
    140       3.2142      0.00000
 k-point     6 :       0.3333    0.0000    0.5000
  band No.  band energies     occupation
    137      -0.4771      1.00000
    138      -0.3068      1.00000
    139       3.1793      0.00000
    140       3.1998      0.00000
 k-point     7 :       0.0000    0.5000    0.5000
  band No.  band energies     occupation
    137      -0.4766      1.00000
    138      -0.2998      1.00000
    139       3.1448      0.00000
    140       3.2138      0.00000
 k-point     8 :       0.3333    0.5000    0.5000
  band No.  band energies     occupation
    137      -0.4787      1.00000
    138      -0.3083      1.00000
    139       3.1785      0.00000
    140       3.2017      0.00000
 k-point     9 :       0.0000    0.0000    0.3333
  band No.  band energies     occupation
    137      -0.4805      1.00000
    138      -0.3096      1.00000
    139       3.1465      0.00000
    140       3.2136      0.00000
 k-point    10 :       0.0000    0.3333    0.0000
  band No.  band energies     occupation
    137      -0.4768      1.00000
    138      -0.3027      1.00000
    139       3.1437      0.00000
    140       3.2147      0.00000
 spin component 2
 k-point     1 :       0.0000    0.0000    0.0000
  band No.  band energies     occupation
    138      -0.3333      1.00000
    139      -0.2360      1.00000
    140       3.1868      0.00000
    141       3.2512      0.00000
 k-point     2 :       0.3333    0.0000    0.0000
  band No.  band energies     occupation
    138      -0.3164      1.00000
    139      -0.2649      1.00000
    140       3.1961      0.00000
    141       3.2763      0.00000
 k-point     3 :       0.0000    0.5000    0.0000
  band No.  band energies     occupation
    138      -0.3264      1.00000
    139      -0.2310      1.00000
    140       3.1902      0.00000
    141       3.2496      0.00000
 k-point     4 :       0.3333    0.5000    0.0000
  band No.  band energies     occupation
    138      -0.3125      1.00000
    139      -0.2676      1.00000
    140       3.1970      0.00000
    141       3.2736      0.00000
 k-point     5 :       0.0000    0.0000    0.5000
  band No.  band energies     occupation
    138      -0.3325      1.00000
    139      -0.2365      1.00000
    140       3.1878      0.00000
    141       3.2473      0.00000
 k-point     6 :       0.3333    0.0000    0.5000
  band No.  band energies     occupation
    138      -0.3166      1.00000
    139      -0.2659      1.00000
    140       3.1941      0.00000
    141       3.2735      0.00000
 k-point     7 :       0.0000    0.5000    0.5000
  band No.  band energies     occupation
    138      -0.3266      1.00000
    139      -0.2314      1.00000
    140       3.1907      0.00000
    141       3.2438      0.00000
 k-point     8 :       0.3333    0.5000    0.5000
  band No.  band energies     occupation
    138      -0.3123      1.00000
    139      -0.2664      1.00000
    140       3.1945      0.00000
    141       3.2694      0.00000
 k-point     9 :       0.0000    0.0000    0.3333
  band No.  band energies     occupation
    138      -0.3327      1.00000
    139      -0.2364      1.00000
    140       3.1874      0.00000
    141       3.2482      0.00000
 k-point    10 :       0.0000    0.3333    0.0000
  band No.  band energies     occupation
    138      -0.3281      1.00000
    139      -0.2322      1.00000
    140       3.1892      0.00000
    141       3.2499      0.00000
```

The valence top lies at (0, 0.5, 0) in spin 2 and the conduction bottom at (0, 0.5, 0) in spin 1, so the gap is 3.1429 − (-0.2310) = 3.374 eV. Among these points the least direct gap is 3.421 eV, at (0, 0.5, 0). At the same settings the hybrid thus changes the gap by +0.009 eV. Those settings, with no rVV10, a lower cutoff and fewer points, take the gap from r²SCAN+rVV10+U's 3.338 to 3.365 eV, which no error bar here covers. Against the gap of the spectrum's own bands, HSE06's lies 3.3739 − 3.3384 = 0.0355 eV higher. Moving all their empty levels up by that puts their least direct gap at 3.392 + 0.035 = 3.43 eV.

U was chosen so that r²SCAN+U gives HSE06's gap in this composition, so the two gaps agree largely by construction.

These are the gaps within each spin, from the levels of those two runs.

| Spin | r²SCAN+U (eV) | HSE06 (eV) | Change |
| --- | --- | --- | --- |
| 1 | 3.404 | 3.443 | +0.039 |
| 2 | 3.451 | 3.418 | -0.033 |

For an error bar both were run again on a 2×1×1 mesh. First r²SCAN+U, then HSE06:

```
 spin component 2
 k-point     4 :       0.0000    0.3333    0.0000
  band No.  band energies     occupation
    138      -0.3226      1.00000
    139      -0.1972      1.00000
    140       3.2081      0.00000
    141       3.2801      0.00000
 spin component 1
 k-point     4 :       0.0000    0.3333    0.0000
  band No.  band energies     occupation
    137      -0.4676      1.00000
    138      -0.2594      1.00000
    139       3.1535      0.00000
    140       3.2124      0.00000
```

```
 spin component 2
 k-point     4 :       0.0000    0.3333    0.0000
  band No.  band energies     occupation
    138      -0.3274      1.00000
    139      -0.2278      1.00000
    140       3.1926      0.00000
    141       3.2542      0.00000
 spin component 1
 k-point     4 :       0.0000    0.3333    0.0000
  band No.  band energies     occupation
    137      -0.4726      1.00000
    138      -0.3013      1.00000
    139       3.1442      0.00000
    140       3.2160      0.00000
```

Here the gaps are 3.1535 − (-0.1972) = 3.351 eV and 3.1442 − (-0.2278) = 3.372 eV, so the hybrid's change is +0.021 eV. HSE06's gaps on the two meshes differ by |3.3739 − 3.3720| = 0.0019 eV.

Spin–orbit coupling was left out, since without a U no p, d or f shell of arsenic or a heavier element makes up 5% of either band edge.

#### Which transitions are allowed

A transition's oscillator strength along an axis is f = ΔE |r|² / (ħ²/2m), with r the dipole between its two states, read from VASP's file WAVEDER. It is added up over degenerate levels, for one spin. ħ²/2m is 3.810 eV Å². Here and below, physical constants are CODATA's. V1 is the highest filled band and C1 the lowest empty one. Here a transition counts as allowed if f reaches 0.05 along some axis, as forbidden if it stays under 0.001, and as weak in between. These are the lowest at the points of the further run, among those from at most the 11 highest filled bands to at most the 7 lowest empty ones, with r²SCAN+rVV10+U's own energies.

At Γ:

| ΔE (eV) | Spin | From | To | r² along x, y, z (Å²) | f along x | f along y | f along z | Kind |
| --- | --- | --- | --- | --- | --- | --- | --- | --- |
| 3.392 | 2 | V1 (V d 57% and F p 42%) | C1 (V d 85% and F p 14%) | 0.0001, 0.0005, 0.0003 | 0.0001 | 0.0004 | 0.0003 | forbidden |
| 3.416 | 1 | V1 (V d 55% and F p 44%) | C1 (V d 86% and F p 13%) | 0.0001, 0.0000, 0.0008 | 0.0001 | 0.0000 | 0.0007 | forbidden |
| 3.467 | 2 | V1 (V d 57% and F p 42%) | C2 (V d 86% and F p 12%) | 0.0000, 0.0000, 0.0021 | 0.0000 | 0.0000 | 0.0019 | weak |
| 3.474 | 1 | V1 (V d 55% and F p 44%) | C2 (V d 85% and F p 14%) | 0.0001, 0.0000, 0.0013 | 0.0001 | 0.0000 | 0.0012 | weak |
| 3.506 | 1 | V1 (V d 55% and F p 44%) | C3 (V d 86% and F p 13%) | 0.0002, 0.0000, 0.0003 | 0.0002 | 0.0000 | 0.0003 | forbidden |
| 3.531 | 2 | V1 (V d 57% and F p 42%) | C3 (V d 85% and F p 13%) | 0.0002, 0.0010, 0.0047 | 0.0002 | 0.0009 | 0.0044 | weak |
| 3.531 | 2 | V2 (V d 60% and F p 38%) | C1 (V d 85% and F p 14%) | 0.0003, 0.0001, 0.0000 | 0.0003 | 0.0001 | 0.0000 | forbidden |
| 3.584 | 2 | V3 (V d 60% and F p 39%) | C1 (V d 85% and F p 14%) | 0.0016, 0.0000, 0.0006 | 0.0015 | 0.0000 | 0.0006 | weak |
| 3.592 | 2 | V1 (V d 57% and F p 42%) | C4 (V d 84% and F p 15%) | 0.0019, 0.0004, 0.0003 | 0.0018 | 0.0004 | 0.0003 | weak |
| 3.606 | 2 | V2 (V d 60% and F p 38%) | C2 (V d 86% and F p 12%) | 0.0010, 0.0002, 0.0005 | 0.0010 | 0.0002 | 0.0005 | forbidden |
| 3.607 | 2 | V1 (V d 57% and F p 42%) | C5 (V d 84% and F p 15%) | 0.0006, 0.0002, 0.0007 | 0.0005 | 0.0002 | 0.0006 | forbidden |
| 3.620 | 1 | V2 (V d 60% and F p 40%) | C1 (V d 86% and F p 13%) | 0.0010, 0.0002, 0.0001 | 0.0009 | 0.0001 | 0.0001 | forbidden |

At (0, 0, 0.333):

| ΔE (eV) | Spin | From | To | r² along x, y, z (Å²) | f along x | f along y | f along z | Kind |
| --- | --- | --- | --- | --- | --- | --- | --- | --- |
| 3.394 | 2 | V1 (V d 57% and F p 42%) | C1 (V d 85% and F p 14%) | 0.0000, 0.0001, 0.0005 | 0.0000 | 0.0001 | 0.0004 | forbidden |
| 3.413 | 1 | V1 (V d 55% and F p 44%) | C1 (V d 86% and F p 13%) | 0.0002, 0.0000, 0.0005 | 0.0002 | 0.0000 | 0.0005 | forbidden |
| 3.467 | 2 | V1 (V d 57% and F p 42%) | C2 (V d 86% and F p 12%) | 0.0002, 0.0001, 0.0008 | 0.0001 | 0.0001 | 0.0008 | forbidden |
| 3.471 | 1 | V1 (V d 55% and F p 44%) | C2 (V d 85% and F p 14%) | 0.0001, 0.0004, 0.0026 | 0.0001 | 0.0003 | 0.0024 | weak |
| 3.501 | 1 | V1 (V d 55% and F p 44%) | C3 (V d 86% and F p 13%) | 0.0002, 0.0001, 0.0006 | 0.0002 | 0.0001 | 0.0006 | forbidden |
| 3.525 | 2 | V2 (V d 60% and F p 39%) | C1 (V d 85% and F p 14%) | 0.0002, 0.0002, 0.0000 | 0.0002 | 0.0001 | 0.0000 | forbidden |
| 3.538 | 2 | V1 (V d 57% and F p 42%) | C3 (V d 85% and F p 14%) | 0.0003, 0.0016, 0.0063 | 0.0003 | 0.0015 | 0.0058 | weak |
| 3.589 | 2 | V1 (V d 57% and F p 42%) | C4 (V d 85% and F p 14%) | 0.0020, 0.0004, 0.0006 | 0.0019 | 0.0004 | 0.0006 | weak |
| 3.592 | 2 | V3 (V d 60% and F p 39%) | C1 (V d 85% and F p 14%) | 0.0017, 0.0000, 0.0006 | 0.0016 | 0.0000 | 0.0006 | weak |
| 3.598 | 2 | V2 (V d 60% and F p 39%) | C2 (V d 86% and F p 12%) | 0.0009, 0.0001, 0.0008 | 0.0008 | 0.0001 | 0.0008 | forbidden |
| 3.611 | 2 | V1 (V d 57% and F p 42%) | C5 (V d 83% and F p 16%) | 0.0003, 0.0002, 0.0002 | 0.0003 | 0.0002 | 0.0002 | forbidden |
| 3.624 | 1 | V2 (V d 60% and F p 40%) | C1 (V d 86% and F p 13%) | 0.0013, 0.0002, 0.0001 | 0.0013 | 0.0002 | 0.0001 | weak |

At (0, 0.333, 0):

| ΔE (eV) | Spin | From | To | r² along x, y, z (Å²) | f along x | f along y | f along z | Kind |
| --- | --- | --- | --- | --- | --- | --- | --- | --- |
| 3.392 | 2 | V1 (V d 57% and F p 42%) | C1 (V d 85% and F p 14%) | 0.0000, 0.0001, 0.0009 | 0.0000 | 0.0001 | 0.0008 | forbidden |
| 3.401 | 1 | V1 (V d 55% and F p 44%) | C1 (V d 86% and F p 13%) | 0.0000, 0.0001, 0.0008 | 0.0000 | 0.0001 | 0.0007 | forbidden |
| 3.463 | 1 | V1 (V d 55% and F p 44%) | C2 (V d 85% and F p 14%) | 0.0001, 0.0002, 0.0011 | 0.0001 | 0.0001 | 0.0010 | weak |
| 3.464 | 2 | V1 (V d 57% and F p 42%) | C2 (V d 86% and F p 12%) | 0.0000, 0.0003, 0.0013 | 0.0000 | 0.0003 | 0.0012 | weak |
| 3.496 | 1 | V1 (V d 55% and F p 44%) | C3 (V d 86% and F p 13%) | 0.0002, 0.0000, 0.0002 | 0.0002 | 0.0000 | 0.0002 | forbidden |
| 3.522 | 2 | V2 (V d 60% and F p 39%) | C1 (V d 85% and F p 14%) | 0.0001, 0.0002, 0.0001 | 0.0001 | 0.0002 | 0.0001 | forbidden |
| 3.534 | 2 | V1 (V d 57% and F p 42%) | C3 (V d 85% and F p 14%) | 0.0006, 0.0023, 0.0059 | 0.0006 | 0.0021 | 0.0055 | weak |
| 3.577 | 2 | V3 (V d 59% and F p 40%) | C1 (V d 85% and F p 14%) | 0.0016, 0.0001, 0.0006 | 0.0015 | 0.0001 | 0.0006 | weak |
| 3.586 | 2 | V1 (V d 57% and F p 42%) | C4 (V d 85% and F p 14%) | 0.0019, 0.0007, 0.0004 | 0.0018 | 0.0007 | 0.0004 | weak |
| 3.594 | 2 | V2 (V d 60% and F p 39%) | C2 (V d 86% and F p 12%) | 0.0008, 0.0008, 0.0004 | 0.0008 | 0.0007 | 0.0004 | forbidden |
| 3.606 | 2 | V1 (V d 57% and F p 42%) | C5 (V d 83% and F p 16%) | 0.0007, 0.0001, 0.0004 | 0.0007 | 0.0001 | 0.0003 | forbidden |
| 3.615 | 1 | V2 (V d 60% and F p 40%) | C1 (V d 86% and F p 13%) | 0.0010, 0.0001, 0.0001 | 0.0010 | 0.0001 | 0.0001 | forbidden |

The lowest transition, at Γ, goes from V d 57% and F p 42% to V d 85% and F p 14%. It is forbidden. None of the transitions listed is allowed.

#### The spectrum

These are rows of VASP's imaginary part, every 0.1 eV and then every 0.5, on the 5×3×2 mesh, from just under the gap, before any shift.

```
  frequency dependent IMAGINARY DIELECTRIC FUNCTION (independent particle, no local field effects) density-density
     E(ev)      X         Y         Z
    3.100000    0.000000    0.000000    0.000000
    3.200000    0.000010    0.000015    0.000097
    3.300000    0.000361    0.000488    0.003470
    3.400000    0.003789    0.004095    0.025572
    3.500000    0.024570    0.015335    0.056228
    3.600000    0.085353    0.033389    0.067378
    3.700000    0.086477    0.038059    0.050645
    3.800000    0.029504    0.024442    0.031804
    3.900000    0.006150    0.007710    0.012186
    4.000000    0.001183    0.001195    0.001801
    4.100000    0.001828    0.005280    0.001085
    4.200000    0.015830    0.043042    0.006866
    4.300000    0.037055    0.080015    0.019326
    4.400000    0.040047    0.063178    0.051809
    4.500000    0.148472    0.121386    0.122549
    4.600000    0.548071    0.249554    0.245790
    4.700000    0.977816    0.444164    0.473772
    4.800000    1.198143    0.698167    0.709067
    4.900000    1.048379    0.887640    0.865094
    5.000000    0.891645    1.034541    0.992517
    5.100000    0.925966    1.078707    1.152894
    5.200000    1.072086    1.050806    1.288144
    5.300000    1.363140    1.118350    1.610670
    5.400000    1.723389    1.287592    1.930477
    5.500000    2.161769    1.555455    2.271521
    5.600000    2.334766    1.678987    2.364168
    5.700000    2.171075    1.660669    2.303269
    5.800000    1.888068    1.628690    2.260684
    5.900000    1.720657    1.558715    2.194311
    6.000000    1.545998    1.424497    2.101661
    6.100000    1.496092    1.391195    2.096419
    6.200000    1.530346    1.318013    2.049041
    6.300000    1.599452    1.281298    2.075389
    6.400000    1.616551    1.264707    2.149132
    6.500000    1.595489    1.201846    2.116887
    6.600000    1.470274    1.124118    1.917135
    6.700000    1.335866    1.086165    1.784473
    6.800000    1.157296    1.132294    1.622964
    6.900000    1.094382    1.128839    1.445819
    7.000000    1.239655    1.226537    1.568732
    7.100000    1.327849    1.466261    1.753200
    7.200000    1.311409    1.667931    1.642427
    7.300000    1.344159    1.692793    1.484663
    7.400000    1.519292    1.788060    1.505018
    7.500000    1.763189    1.921683    1.486692
    7.600000    2.070849    1.971046    1.446147
    7.700000    2.169615    2.112802    1.417660
    7.800000    2.141375    2.227333    1.382898
    7.900000    2.207282    2.374858    1.520805
    8.000000    2.335818    2.538945    1.692397
    8.100000    2.339945    2.221689    1.899544
    8.200000    2.254886    2.029418    2.217145
    8.300000    2.173794    2.012323    2.417375
    8.400000    2.390528    2.240424    2.774402
    8.500000    2.849736    2.631907    3.253270
    8.600000    3.111512    2.850782    3.441752
    8.700000    3.124512    2.817360    3.314022
    8.800000    3.171988    2.542076    3.071957
    8.900000    3.195502    2.183374    2.689437
    9.000000    2.706927    1.901506    2.226537
    9.100000    2.089125    1.752326    1.944914
    9.200000    1.846000    1.638486    1.844230
    9.300000    1.778038    1.551847    1.895227
    9.400000    1.960733    1.769711    2.177309
    9.500000    2.101538    2.022632    2.298942
    9.600000    1.997738    2.247354    2.265760
    9.700000    1.858535    2.362845    2.467117
    9.800000    1.781533    2.000118    2.338162
    9.900000    1.644041    1.615713    1.962427
   10.000000    1.444724    1.414245    1.504368
   10.100000    1.242871    1.178025    1.157087
   10.200000    1.120176    1.060205    0.940221
   10.300000    0.977171    1.012548    0.755213
   10.400000    0.871602    1.055288    0.669360
   10.500000    0.766580    0.914089    0.572110
   10.600000    0.705275    0.773084    0.520689
   10.700000    0.603835    0.743853    0.547666
   10.800000    0.568173    0.679513    0.550604
   10.900000    0.610110    0.562602    0.531091
   11.000000    0.605421    0.599736    0.605458
   11.100000    0.646064    0.688017    0.747356
   11.200000    0.640645    0.753108    0.744100
   11.300000    0.672163    0.809071    0.706805
   11.400000    0.751696    0.720101    0.713869
   11.500000    0.793597    0.710994    0.752755
   11.600000    0.818145    0.736285    0.796888
   11.700000    0.833058    0.759947    0.828504
   11.800000    0.839273    0.825049    0.869449
   11.900000    0.856056    0.904917    0.860858
   12.000000    0.886689    0.917412    0.822832
   12.100000    0.937727    0.956822    0.852709
   12.200000    0.933088    1.021342    0.929038
   12.300000    0.915341    1.064699    0.993569
   12.400000    0.931684    1.047137    1.004780
   12.500000    0.916863    1.048638    1.030520
   12.600000    0.894143    1.102948    1.105323
   12.700000    0.866425    1.086152    1.150996
   12.800000    0.856130    1.091335    1.138432
   12.900000    0.868809    1.147288    1.090766
   13.000000    0.857541    1.177119    1.058923
   13.100000    0.873374    1.200798    1.086416
   13.200000    0.900563    1.233920    1.122177
   13.300000    0.927224    1.245614    1.099750
   13.500000    1.000487    1.158607    1.096779
   14.000000    0.831167    0.922306    0.981291
   14.500000    0.836465    0.896218    0.898205
   15.000000    0.777550    0.896754    0.867922
   15.500000    0.689315    0.732091    0.751298
   16.000000    0.662257    0.658414    0.723052
   16.500000    0.606231    0.632787    0.664666
   17.000000    0.707239    0.678037    0.681788
   17.500000    0.735594    0.683278    0.676062
   18.000000    0.748502    0.789663    0.722741
   18.500000    0.766574    0.832043    0.754320
   19.000000    0.859293    0.826844    0.833056
   19.500000    0.838779    0.854232    0.851508
   20.000000    0.841402    0.887223    0.922816
   20.500000    0.917460    0.927332    0.895928
   21.000000    0.961852    0.940985    0.950684
   21.500000    1.014102    0.970705    0.974428
   22.000000    1.052547    1.021114    0.983822
   22.500000    1.094483    1.008787    0.960827
   23.000000    2.073225    1.680122    1.871235
   23.500000    2.162604    1.509194    1.796035
   24.000000    2.015243    2.595490    1.957275
   24.500000    1.932183    1.681732    1.633876
```

Every transition under 30 eV was moved up by the 0.035 eV that brings the gap to HSE06's, with its dipole kept, and ε₁ was found again. That takes the mean static permittivity from 2.58 to 2.58, with principal values from 2.50 to 2.65.

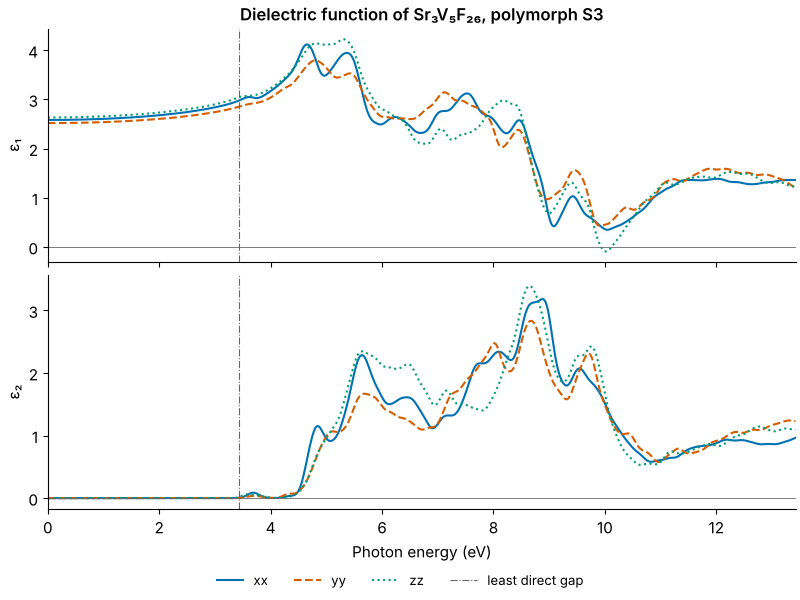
The real (top) and imaginary (bottom) diagonal parts of the dielectric tensor from independent transitions in r²SCAN+rVV10+U, moved up by 0.04 eV to HSE06's gap, smoothed by 0.05 eV.

The table gives the tensor that results, in the axes above, each value as a mean over 0.02 eV. The complex index is n + ik = √ε, the absorption coefficient is α = 4πk/λ, and the reflectance face on is |(√ε − 1)/(√ε + 1)|². In the table n, k and α are those of the mean of the tensor's diagonal, and R is the mean over its three principal polarisations.

| Energy (eV) | ε₁ xx | ε₁ yy | ε₁ zz | ε₁ xy | ε₁ xz | ε₁ yz | ε₂ xx | ε₂ yy | ε₂ zz | ε₂ xy | ε₂ xz | ε₂ yz | n | k | α (1/µm) | R (%) |
| --- | --- | --- | --- | --- | --- | --- | --- | --- | --- | --- | --- | --- | --- | --- | --- | --- |
| 0.0 | 2.58 | 2.52 | 2.63 | 0.03 | -0.03 | -0.03 | 0.00 | 0.00 | 0.00 | 0.00 | 0.00 | 0.00 | 1.605 | 0.000 | 0.00 | 5.4 |
| 0.5 | 2.59 | 2.52 | 2.64 | 0.03 | -0.03 | -0.03 | 0.00 | 0.00 | 0.00 | 0.00 | 0.00 | 0.00 | 1.607 | 0.000 | 0.00 | 5.4 |
| 1.0 | 2.60 | 2.54 | 2.65 | 0.03 | -0.03 | -0.03 | 0.00 | 0.00 | 0.00 | 0.00 | 0.00 | 0.00 | 1.612 | 0.000 | 0.00 | 5.5 |
| 1.5 | 2.63 | 2.56 | 2.69 | 0.03 | -0.03 | -0.03 | 0.00 | 0.00 | 0.00 | 0.00 | 0.00 | 0.00 | 1.621 | 0.000 | 0.00 | 5.6 |
| 2.0 | 2.68 | 2.60 | 2.73 | 0.03 | -0.03 | -0.03 | 0.00 | 0.00 | 0.00 | 0.00 | 0.00 | 0.00 | 1.634 | 0.000 | 0.00 | 5.8 |
| 2.5 | 2.74 | 2.66 | 2.80 | 0.03 | -0.03 | -0.03 | 0.00 | 0.00 | 0.00 | 0.00 | 0.00 | 0.00 | 1.653 | 0.000 | 0.00 | 6.1 |
| 2.6 | 2.76 | 2.67 | 2.82 | 0.03 | -0.03 | -0.03 | 0.00 | 0.00 | 0.00 | 0.00 | 0.00 | 0.00 | 1.658 | 0.000 | 0.00 | 6.1 |
| 2.7 | 2.78 | 2.69 | 2.83 | 0.03 | -0.03 | -0.03 | 0.00 | 0.00 | 0.00 | 0.00 | 0.00 | 0.00 | 1.663 | 0.000 | 0.00 | 6.2 |
| 2.8 | 2.79 | 2.70 | 2.85 | 0.03 | -0.03 | -0.03 | 0.00 | 0.00 | 0.00 | 0.00 | 0.00 | 0.00 | 1.668 | 0.000 | 0.00 | 6.3 |
| 2.9 | 2.81 | 2.72 | 2.87 | 0.04 | -0.03 | -0.03 | 0.00 | 0.00 | 0.00 | 0.00 | 0.00 | 0.00 | 1.674 | 0.000 | 0.00 | 6.4 |
| 3.0 | 2.84 | 2.74 | 2.90 | 0.04 | -0.03 | -0.03 | 0.00 | 0.00 | 0.00 | 0.00 | 0.00 | 0.00 | 1.681 | 0.000 | 0.00 | 6.4 |
| 3.1 | 2.86 | 2.76 | 2.92 | 0.04 | -0.04 | -0.03 | 0.00 | 0.00 | 0.00 | 0.00 | 0.00 | 0.00 | 1.688 | 0.000 | 0.00 | 6.5 |
| 3.2 | 2.89 | 2.78 | 2.95 | 0.04 | -0.04 | -0.03 | 0.00 | 0.00 | 0.00 | 0.00 | 0.00 | 0.00 | 1.696 | 0.000 | 0.00 | 6.7 |
| 3.3 | 2.92 | 2.81 | 2.99 | 0.04 | -0.04 | -0.03 | 0.00 | 0.00 | 0.00 | 0.00 | 0.00 | 0.00 | 1.705 | 0.000 | 0.00 | 6.8 |
| 3.4 | 2.96 | 2.84 | 3.04 | 0.04 | -0.04 | -0.03 | 0.00 | 0.00 | 0.00 | 0.00 | 0.00 | 0.00 | 1.716 | 0.000 | 0.00 | 7.0 |
| 3.5 | 3.01 | 2.88 | 3.06 | 0.04 | -0.03 | -0.02 | 0.01 | 0.01 | 0.05 | 0.00 | 0.00 | 0.00 | 1.727 | 0.007 | 0.24 | 7.1 |
| 3.6 | 3.06 | 2.90 | 3.07 | 0.04 | -0.04 | -0.03 | 0.06 | 0.03 | 0.07 | 0.01 | 0.01 | 0.02 | 1.735 | 0.015 | 0.55 | 7.2 |
| 3.7 | 3.03 | 2.92 | 3.08 | 0.04 | -0.05 | -0.05 | 0.10 | 0.04 | 0.06 | 0.00 | 0.01 | 0.02 | 1.735 | 0.019 | 0.71 | 7.2 |
| 3.8 | 3.03 | 2.94 | 3.11 | 0.04 | -0.05 | -0.05 | 0.05 | 0.03 | 0.04 | -0.01 | 0.00 | 0.00 | 1.739 | 0.011 | 0.42 | 7.3 |
| 3.9 | 3.09 | 2.98 | 3.16 | 0.05 | -0.05 | -0.04 | 0.01 | 0.01 | 0.02 | -0.01 | 0.00 | -0.01 | 1.754 | 0.004 | 0.17 | 7.5 |
| 4.0 | 3.17 | 3.04 | 3.22 | 0.05 | -0.05 | -0.04 | 0.00 | 0.00 | 0.00 | 0.00 | 0.00 | 0.00 | 1.773 | 0.001 | 0.03 | 7.8 |
| 4.1 | 3.25 | 3.11 | 3.30 | 0.05 | -0.05 | -0.04 | 0.00 | 0.00 | 0.00 | 0.00 | 0.00 | 0.00 | 1.794 | 0.000 | 0.01 | 8.1 |
| 4.2 | 3.35 | 3.20 | 3.39 | 0.05 | -0.06 | -0.04 | 0.01 | 0.02 | 0.00 | 0.00 | 0.00 | 0.00 | 1.820 | 0.003 | 0.14 | 8.4 |
| 4.3 | 3.45 | 3.26 | 3.49 | 0.06 | -0.06 | -0.03 | 0.03 | 0.08 | 0.01 | -0.02 | -0.01 | 0.00 | 1.844 | 0.011 | 0.48 | 8.8 |
| 4.4 | 3.58 | 3.32 | 3.61 | 0.08 | -0.06 | -0.03 | 0.04 | 0.07 | 0.04 | -0.01 | -0.01 | 0.01 | 1.872 | 0.012 | 0.55 | 9.2 |
| 4.5 | 3.83 | 3.47 | 3.76 | 0.10 | -0.05 | -0.03 | 0.09 | 0.09 | 0.09 | 0.01 | -0.01 | 0.02 | 1.920 | 0.024 | 1.08 | 9.9 |
| 4.6 | 4.11 | 3.62 | 3.93 | 0.07 | -0.05 | -0.04 | 0.38 | 0.20 | 0.19 | 0.04 | 0.02 | 0.04 | 1.973 | 0.065 | 3.02 | 10.7 |
| 4.7 | 4.12 | 3.75 | 4.09 | 0.03 | -0.08 | -0.06 | 0.83 | 0.36 | 0.38 | 0.01 | 0.01 | 0.06 | 2.001 | 0.131 | 6.26 | 11.3 |
| 4.8 | 3.85 | 3.81 | 4.15 | 0.06 | -0.06 | -0.11 | 1.16 | 0.61 | 0.63 | -0.04 | -0.02 | 0.05 | 1.993 | 0.201 | 9.78 | 11.5 |
| 4.9 | 3.50 | 3.75 | 4.12 | 0.10 | -0.03 | -0.15 | 1.13 | 0.83 | 0.82 | -0.03 | 0.02 | 0.04 | 1.961 | 0.236 | 11.74 | 11.1 |
| 5.0 | 3.47 | 3.65 | 4.11 | 0.12 | -0.06 | -0.19 | 0.93 | 1.00 | 0.95 | -0.03 | 0.10 | -0.06 | 1.951 | 0.246 | 12.46 | 11.0 |
| 5.1 | 3.63 | 3.49 | 4.11 | 0.17 | -0.19 | -0.08 | 0.90 | 1.08 | 1.11 | -0.03 | 0.13 | -0.14 | 1.953 | 0.264 | 13.65 | 11.1 |
| 5.2 | 3.79 | 3.43 | 4.15 | 0.22 | -0.31 | 0.01 | 1.00 | 1.05 | 1.21 | 0.02 | 0.04 | -0.06 | 1.966 | 0.276 | 14.56 | 11.4 |
| 5.3 | 3.93 | 3.48 | 4.25 | 0.22 | -0.33 | -0.02 | 1.25 | 1.08 | 1.48 | 0.09 | -0.11 | 0.02 | 1.996 | 0.318 | 17.08 | 12.0 |
| 5.4 | 3.96 | 3.53 | 4.18 | 0.20 | -0.29 | -0.08 | 1.58 | 1.21 | 1.81 | 0.15 | -0.22 | 0.03 | 2.009 | 0.382 | 20.89 | 12.6 |
| 5.5 | 3.81 | 3.51 | 3.99 | 0.13 | -0.21 | -0.13 | 2.02 | 1.46 | 2.16 | 0.18 | -0.31 | 0.01 | 1.998 | 0.471 | 26.25 | 13.2 |
| 5.6 | 3.36 | 3.28 | 3.59 | 0.14 | -0.07 | -0.16 | 2.30 | 1.65 | 2.36 | 0.14 | -0.36 | -0.05 | 1.925 | 0.547 | 31.04 | 13.0 |
| 5.7 | 2.86 | 3.05 | 3.28 | 0.15 | 0.09 | -0.12 | 2.26 | 1.67 | 2.33 | 0.22 | -0.30 | -0.11 | 1.840 | 0.568 | 32.82 | 12.3 |
| 5.8 | 2.58 | 2.89 | 3.09 | 0.06 | 0.13 | -0.09 | 1.99 | 1.64 | 2.28 | 0.25 | -0.14 | -0.15 | 1.777 | 0.554 | 32.59 | 11.4 |
| 5.9 | 2.51 | 2.73 | 2.89 | 0.00 | 0.03 | 0.03 | 1.78 | 1.60 | 2.24 | 0.17 | 0.00 | -0.16 | 1.732 | 0.540 | 32.31 | 10.7 |
| 6.0 | 2.47 | 2.63 | 2.79 | 0.08 | -0.15 | 0.10 | 1.60 | 1.46 | 2.10 | 0.14 | -0.06 | -0.05 | 1.700 | 0.507 | 30.83 | 9.9 |
| 6.1 | 2.58 | 2.65 | 2.76 | 0.11 | -0.13 | 0.05 | 1.49 | 1.39 | 2.10 | 0.22 | -0.22 | 0.07 | 1.702 | 0.487 | 30.12 | 9.7 |
| 6.2 | 2.64 | 2.60 | 2.66 | 0.05 | -0.05 | -0.07 | 1.51 | 1.36 | 2.07 | 0.27 | -0.24 | 0.10 | 1.694 | 0.486 | 30.54 | 9.7 |
| 6.3 | 2.63 | 2.61 | 2.62 | -0.02 | -0.05 | -0.15 | 1.58 | 1.28 | 2.06 | 0.29 | -0.24 | 0.05 | 1.691 | 0.486 | 31.04 | 9.7 |
| 6.4 | 2.55 | 2.61 | 2.55 | -0.05 | -0.05 | -0.18 | 1.61 | 1.28 | 2.12 | 0.23 | -0.30 | -0.04 | 1.679 | 0.497 | 32.25 | 9.7 |
| 6.5 | 2.46 | 2.59 | 2.34 | -0.01 | 0.04 | -0.12 | 1.61 | 1.22 | 2.16 | 0.26 | -0.42 | -0.12 | 1.649 | 0.505 | 33.29 | 9.5 |
| 6.6 | 2.34 | 2.61 | 2.14 | -0.08 | 0.24 | -0.05 | 1.53 | 1.16 | 1.99 | 0.35 | -0.40 | -0.10 | 1.611 | 0.484 | 32.39 | 9.1 |
| 6.7 | 2.31 | 2.70 | 2.11 | -0.23 | 0.34 | -0.04 | 1.38 | 1.08 | 1.81 | 0.31 | -0.24 | -0.04 | 1.603 | 0.444 | 30.14 | 8.6 |
| 6.8 | 2.34 | 2.81 | 2.08 | -0.28 | 0.29 | -0.10 | 1.23 | 1.12 | 1.70 | 0.20 | -0.14 | -0.05 | 1.608 | 0.419 | 28.87 | 8.2 |
| 6.9 | 2.53 | 2.88 | 2.16 | -0.26 | 0.28 | -0.06 | 1.08 | 1.13 | 1.48 | 0.12 | -0.13 | -0.10 | 1.632 | 0.377 | 26.40 | 8.0 |
| 7.0 | 2.74 | 3.04 | 2.39 | -0.25 | 0.33 | -0.03 | 1.18 | 1.17 | 1.50 | 0.09 | -0.07 | -0.07 | 1.693 | 0.379 | 26.91 | 8.6 |
| 7.1 | 2.77 | 3.16 | 2.40 | -0.23 | 0.29 | -0.02 | 1.31 | 1.38 | 1.71 | 0.03 | 0.05 | -0.05 | 1.720 | 0.427 | 30.69 | 9.4 |
| 7.2 | 2.77 | 3.11 | 2.19 | -0.18 | 0.17 | -0.02 | 1.32 | 1.62 | 1.72 | 0.04 | 0.04 | 0.00 | 1.702 | 0.456 | 33.29 | 9.5 |
| 7.3 | 2.88 | 2.97 | 2.17 | -0.19 | 0.19 | -0.09 | 1.32 | 1.70 | 1.52 | 0.04 | -0.07 | 0.03 | 1.695 | 0.446 | 32.99 | 9.3 |
| 7.4 | 3.05 | 2.98 | 2.28 | -0.18 | 0.30 | -0.14 | 1.44 | 1.73 | 1.49 | 0.05 | -0.04 | -0.01 | 1.725 | 0.451 | 33.85 | 9.7 |
| 7.5 | 3.13 | 2.95 | 2.30 | -0.22 | 0.34 | -0.12 | 1.67 | 1.88 | 1.50 | 0.07 | 0.07 | -0.02 | 1.739 | 0.484 | 36.80 | 10.1 |
| 7.6 | 3.10 | 2.87 | 2.33 | -0.30 | 0.29 | -0.18 | 1.97 | 1.95 | 1.45 | 0.02 | 0.17 | 0.02 | 1.741 | 0.514 | 39.56 | 10.4 |
| 7.7 | 2.86 | 2.84 | 2.41 | -0.30 | 0.22 | -0.26 | 2.16 | 2.06 | 1.43 | -0.10 | 0.19 | -0.05 | 1.732 | 0.544 | 42.43 | 10.7 |
| 7.8 | 2.70 | 2.74 | 2.52 | -0.26 | 0.21 | -0.28 | 2.15 | 2.19 | 1.39 | -0.15 | 0.21 | -0.14 | 1.721 | 0.554 | 43.83 | 10.7 |
| 7.9 | 2.67 | 2.66 | 2.73 | -0.22 | 0.18 | -0.28 | 2.17 | 2.30 | 1.46 | -0.22 | 0.25 | -0.20 | 1.735 | 0.569 | 45.60 | 11.1 |
| 8.0 | 2.60 | 2.42 | 2.85 | -0.11 | 0.14 | -0.27 | 2.30 | 2.52 | 1.64 | -0.30 | 0.32 | -0.32 | 1.735 | 0.621 | 50.32 | 11.8 |
| 8.1 | 2.43 | 2.01 | 2.95 | 0.04 | -0.01 | -0.14 | 2.35 | 2.36 | 1.82 | -0.23 | 0.34 | -0.42 | 1.696 | 0.642 | 52.69 | 11.8 |
| 8.2 | 2.30 | 2.04 | 3.00 | 0.01 | -0.08 | 0.00 | 2.30 | 2.07 | 2.11 | -0.14 | 0.24 | -0.39 | 1.689 | 0.638 | 53.05 | 11.6 |
| 8.3 | 2.33 | 2.19 | 2.90 | 0.01 | -0.06 | 0.03 | 2.18 | 2.00 | 2.36 | -0.17 | 0.17 | -0.30 | 1.699 | 0.642 | 54.00 | 11.7 |
| 8.4 | 2.55 | 2.38 | 2.92 | 0.07 | -0.03 | 0.01 | 2.27 | 2.13 | 2.61 | -0.14 | 0.19 | -0.30 | 1.750 | 0.668 | 56.85 | 12.6 |
| 8.5 | 2.59 | 2.37 | 2.71 | 0.05 | -0.07 | 0.01 | 2.68 | 2.50 | 3.10 | -0.12 | 0.22 | -0.32 | 1.778 | 0.776 | 66.88 | 14.5 |
| 8.6 | 2.26 | 2.05 | 2.18 | 0.10 | -0.11 | 0.09 | 3.05 | 2.80 | 3.40 | -0.15 | 0.24 | -0.39 | 1.722 | 0.896 | 78.07 | 16.1 |
| 8.7 | 1.85 | 1.60 | 1.60 | 0.17 | -0.21 | 0.24 | 3.13 | 2.85 | 3.38 | -0.08 | 0.19 | -0.29 | 1.617 | 0.965 | 85.13 | 17.0 |
| 8.8 | 1.56 | 1.17 | 1.15 | 0.19 | -0.20 | 0.16 | 3.13 | 2.67 | 3.17 | 0.00 | 0.13 | -0.15 | 1.509 | 0.991 | 88.39 | 17.2 |
| 8.9 | 1.17 | 0.98 | 0.79 | 0.15 | -0.25 | 0.06 | 3.22 | 2.30 | 2.85 | 0.14 | 0.07 | -0.20 | 1.403 | 0.994 | 89.69 | 17.0 |
| 9.0 | 0.54 | 0.96 | 0.65 | -0.03 | -0.18 | 0.10 | 2.96 | 2.00 | 2.38 | 0.15 | -0.05 | -0.29 | 1.277 | 0.957 | 87.34 | 16.2 |
| 9.1 | 0.37 | 1.06 | 0.79 | -0.09 | -0.08 | 0.19 | 2.26 | 1.79 | 2.02 | 0.02 | -0.01 | -0.30 | 1.204 | 0.841 | 77.60 | 13.7 |
| 9.2 | 0.62 | 1.14 | 0.99 | -0.03 | -0.07 | 0.24 | 1.91 | 1.69 | 1.86 | -0.04 | 0.06 | -0.25 | 1.215 | 0.749 | 69.81 | 11.4 |
| 9.3 | 0.85 | 1.30 | 1.20 | -0.02 | -0.10 | 0.26 | 1.77 | 1.55 | 1.85 | -0.05 | 0.10 | -0.24 | 1.259 | 0.684 | 64.50 | 9.9 |
| 9.4 | 1.06 | 1.56 | 1.35 | 0.04 | -0.14 | 0.33 | 1.87 | 1.66 | 2.05 | -0.14 | 0.16 | -0.23 | 1.344 | 0.693 | 66.05 | 10.4 |
| 9.5 | 0.96 | 1.56 | 1.17 | 0.24 | -0.32 | 0.45 | 2.08 | 1.95 | 2.30 | -0.11 | 0.23 | -0.15 | 1.355 | 0.779 | 74.99 | 12.7 |
| 9.6 | 0.72 | 1.40 | 0.98 | 0.28 | -0.55 | 0.45 | 2.06 | 2.16 | 2.26 | 0.14 | 0.02 | 0.06 | 1.309 | 0.825 | 80.23 | 14.3 |
| 9.7 | 0.61 | 1.07 | 0.88 | 0.13 | -0.49 | 0.33 | 1.89 | 2.36 | 2.39 | 0.24 | -0.31 | 0.20 | 1.270 | 0.871 | 85.68 | 15.2 |
| 9.8 | 0.55 | 0.54 | 0.42 | 0.03 | -0.23 | 0.10 | 1.82 | 2.18 | 2.44 | 0.25 | -0.44 | 0.23 | 1.163 | 0.923 | 91.68 | 16.0 |
| 9.9 | 0.44 | 0.41 | 0.05 | -0.08 | -0.06 | 0.01 | 1.69 | 1.72 | 2.11 | 0.24 | -0.36 | 0.03 | 1.041 | 0.885 | 88.76 | 15.7 |
| 10.0 | 0.35 | 0.45 | -0.13 | -0.15 | -0.03 | 0.11 | 1.53 | 1.49 | 1.68 | 0.15 | -0.31 | -0.04 | 0.950 | 0.824 | 83.47 | 15.3 |
| 10.1 | 0.36 | 0.49 | -0.04 | -0.11 | 0.04 | 0.15 | 1.29 | 1.25 | 1.25 | 0.09 | -0.32 | -0.02 | 0.884 | 0.716 | 73.30 | 13.2 |
| 10.2 | 0.41 | 0.62 | 0.12 | -0.11 | 0.14 | 0.15 | 1.17 | 1.10 | 1.02 | 0.12 | -0.24 | 0.00 | 0.878 | 0.623 | 64.38 | 10.7 |
| 10.3 | 0.45 | 0.75 | 0.26 | -0.18 | 0.14 | 0.18 | 1.02 | 1.01 | 0.81 | 0.09 | -0.13 | -0.01 | 0.881 | 0.538 | 56.17 | 8.8 |
| 10.4 | 0.52 | 0.82 | 0.45 | -0.20 | 0.09 | 0.20 | 0.91 | 1.05 | 0.69 | 0.00 | -0.10 | 0.09 | 0.913 | 0.484 | 50.98 | 7.1 |
| 10.5 | 0.60 | 0.74 | 0.58 | -0.14 | 0.09 | 0.09 | 0.80 | 0.99 | 0.61 | -0.06 | -0.10 | 0.12 | 0.911 | 0.438 | 46.62 | 5.5 |
| 10.6 | 0.70 | 0.80 | 0.75 | -0.09 | 0.07 | 0.06 | 0.73 | 0.81 | 0.52 | -0.06 | -0.07 | 0.05 | 0.939 | 0.366 | 39.30 | 3.7 |
| 10.7 | 0.77 | 0.91 | 0.91 | -0.06 | 0.07 | 0.05 | 0.64 | 0.75 | 0.54 | -0.04 | -0.09 | 0.01 | 0.986 | 0.327 | 35.46 | 2.8 |
| 10.8 | 0.91 | 0.95 | 1.00 | -0.06 | 0.09 | 0.10 | 0.57 | 0.71 | 0.56 | -0.02 | -0.06 | -0.04 | 1.022 | 0.300 | 32.87 | 2.3 |
| 10.9 | 1.04 | 1.03 | 1.10 | -0.07 | 0.05 | 0.17 | 0.59 | 0.60 | 0.53 | -0.01 | -0.03 | -0.01 | 1.063 | 0.270 | 29.86 | 1.9 |
| 11.0 | 1.10 | 1.23 | 1.25 | -0.09 | 0.02 | 0.19 | 0.60 | 0.57 | 0.56 | -0.02 | -0.05 | 0.06 | 1.123 | 0.257 | 28.70 | 1.9 |
| 11.1 | 1.18 | 1.33 | 1.32 | -0.09 | 0.02 | 0.14 | 0.63 | 0.66 | 0.70 | -0.04 | -0.12 | 0.14 | 1.167 | 0.286 | 32.12 | 2.4 |
| 11.2 | 1.22 | 1.38 | 1.26 | -0.08 | 0.11 | 0.04 | 0.65 | 0.72 | 0.76 | -0.05 | -0.14 | 0.13 | 1.174 | 0.302 | 34.30 | 2.6 |
| 11.3 | 1.30 | 1.37 | 1.27 | -0.07 | 0.16 | 0.01 | 0.65 | 0.81 | 0.71 | -0.05 | -0.05 | 0.07 | 1.186 | 0.305 | 34.95 | 2.7 |
| 11.4 | 1.36 | 1.31 | 1.33 | -0.08 | 0.12 | 0.01 | 0.72 | 0.75 | 0.71 | -0.06 | 0.01 | 0.01 | 1.195 | 0.305 | 35.26 | 2.7 |
| 11.5 | 1.36 | 1.40 | 1.39 | -0.08 | 0.09 | 0.06 | 0.78 | 0.70 | 0.74 | -0.08 | 0.02 | -0.03 | 1.214 | 0.305 | 35.58 | 2.8 |
| 11.6 | 1.36 | 1.46 | 1.41 | -0.07 | 0.05 | 0.13 | 0.81 | 0.73 | 0.79 | -0.11 | 0.05 | -0.01 | 1.229 | 0.315 | 37.07 | 3.0 |
| 11.7 | 1.35 | 1.51 | 1.42 | -0.03 | 0.00 | 0.14 | 0.83 | 0.75 | 0.81 | -0.13 | 0.01 | 0.05 | 1.238 | 0.322 | 38.24 | 3.2 |
| 11.8 | 1.35 | 1.58 | 1.43 | 0.00 | 0.02 | 0.11 | 0.83 | 0.79 | 0.86 | -0.12 | -0.02 | 0.08 | 1.251 | 0.331 | 39.61 | 3.3 |
| 11.9 | 1.37 | 1.59 | 1.40 | 0.03 | 0.02 | 0.10 | 0.85 | 0.88 | 0.87 | -0.12 | -0.03 | 0.07 | 1.255 | 0.345 | 41.67 | 3.6 |
| 12.0 | 1.39 | 1.57 | 1.41 | 0.06 | 0.02 | 0.11 | 0.88 | 0.91 | 0.83 | -0.09 | -0.05 | 0.09 | 1.255 | 0.348 | 42.38 | 3.6 |
| 12.1 | 1.38 | 1.58 | 1.48 | 0.07 | 0.05 | 0.08 | 0.92 | 0.94 | 0.83 | -0.05 | -0.06 | 0.11 | 1.268 | 0.354 | 43.45 | 3.8 |
| 12.2 | 1.33 | 1.59 | 1.53 | 0.05 | 0.07 | 0.05 | 0.94 | 1.00 | 0.90 | -0.02 | -0.05 | 0.11 | 1.273 | 0.372 | 45.96 | 4.1 |
| 12.3 | 1.32 | 1.55 | 1.52 | 0.04 | 0.08 | 0.04 | 0.92 | 1.06 | 0.97 | -0.02 | -0.03 | 0.08 | 1.270 | 0.387 | 48.19 | 4.2 |
| 12.4 | 1.32 | 1.49 | 1.48 | 0.04 | 0.08 | 0.07 | 0.93 | 1.06 | 1.01 | -0.01 | -0.02 | 0.07 | 1.260 | 0.395 | 49.70 | 4.3 |
| 12.5 | 1.29 | 1.50 | 1.49 | 0.01 | 0.08 | 0.09 | 0.93 | 1.03 | 1.02 | 0.00 | -0.02 | 0.09 | 1.258 | 0.395 | 49.99 | 4.3 |
| 12.6 | 1.27 | 1.51 | 1.49 | 0.00 | 0.10 | 0.08 | 0.90 | 1.09 | 1.08 | -0.04 | 0.01 | 0.13 | 1.260 | 0.406 | 51.86 | 4.4 |
| 12.7 | 1.27 | 1.46 | 1.43 | 0.05 | 0.08 | 0.06 | 0.88 | 1.09 | 1.14 | -0.06 | 0.03 | 0.16 | 1.249 | 0.415 | 53.39 | 4.5 |
| 12.8 | 1.30 | 1.47 | 1.35 | 0.07 | 0.07 | 0.01 | 0.86 | 1.08 | 1.15 | -0.02 | 0.03 | 0.18 | 1.242 | 0.414 | 53.74 | 4.4 |
| 12.9 | 1.31 | 1.48 | 1.30 | 0.07 | 0.06 | -0.04 | 0.87 | 1.12 | 1.11 | 0.00 | 0.03 | 0.16 | 1.240 | 0.416 | 54.46 | 4.5 |
| 13.0 | 1.31 | 1.44 | 1.30 | 0.07 | 0.06 | -0.05 | 0.86 | 1.17 | 1.06 | 0.02 | 0.04 | 0.13 | 1.235 | 0.419 | 55.16 | 4.5 |
| 13.1 | 1.34 | 1.40 | 1.32 | 0.05 | 0.04 | -0.08 | 0.86 | 1.19 | 1.07 | 0.05 | 0.04 | 0.13 | 1.238 | 0.421 | 55.84 | 4.5 |
| 13.2 | 1.36 | 1.36 | 1.30 | 0.02 | 0.04 | -0.13 | 0.89 | 1.22 | 1.11 | 0.06 | 0.04 | 0.07 | 1.237 | 0.435 | 58.16 | 4.8 |
| 13.3 | 1.36 | 1.29 | 1.24 | 0.00 | 0.03 | -0.10 | 0.92 | 1.24 | 1.11 | 0.07 | 0.06 | 0.00 | 1.223 | 0.446 | 60.10 | 4.9 |
| 13.4 | 1.36 | 1.20 | 1.23 | -0.05 | 0.00 | -0.05 | 0.96 | 1.23 | 1.09 | 0.05 | 0.05 | 0.00 | 1.212 | 0.452 | 61.34 | 4.9 |
| 13.5 | 1.30 | 1.13 | 1.20 | -0.04 | -0.01 | -0.03 | 1.01 | 1.18 | 1.10 | 0.00 | 0.03 | 0.00 | 1.193 | 0.459 | 62.80 | 5.0 |
| 14.0 | 1.20 | 1.14 | 1.08 | 0.01 | -0.02 | -0.01 | 0.83 | 0.92 | 1.00 | -0.02 | 0.05 | 0.03 | 1.140 | 0.404 | 57.27 | 3.9 |
| 14.5 | 1.22 | 1.17 | 1.23 | -0.01 | 0.01 | 0.01 | 0.84 | 0.90 | 0.87 | 0.03 | -0.01 | 0.00 | 1.160 | 0.374 | 54.96 | 3.5 |
| 15.0 | 1.20 | 1.15 | 1.16 | -0.04 | -0.01 | 0.00 | 0.78 | 0.90 | 0.87 | 0.01 | 0.02 | 0.03 | 1.143 | 0.370 | 56.33 | 3.3 |
| 15.5 | 1.21 | 1.07 | 1.11 | 0.00 | 0.04 | -0.01 | 0.69 | 0.74 | 0.76 | -0.02 | 0.00 | 0.03 | 1.113 | 0.327 | 51.43 | 2.7 |
| 16.0 | 1.20 | 1.18 | 1.18 | -0.01 | 0.02 | 0.01 | 0.68 | 0.66 | 0.72 | 0.02 | -0.04 | -0.01 | 1.130 | 0.304 | 49.25 | 2.4 |
| 16.5 | 1.31 | 1.28 | 1.17 | 0.00 | 0.02 | -0.03 | 0.60 | 0.64 | 0.68 | -0.02 | 0.02 | 0.02 | 1.153 | 0.278 | 46.48 | 2.2 |
| 17.0 | 1.42 | 1.37 | 1.29 | -0.02 | -0.01 | -0.03 | 0.69 | 0.66 | 0.68 | -0.03 | 0.05 | 0.01 | 1.201 | 0.282 | 48.56 | 2.4 |
| 17.5 | 1.42 | 1.42 | 1.33 | 0.01 | -0.02 | 0.00 | 0.73 | 0.67 | 0.68 | -0.01 | 0.01 | -0.01 | 1.213 | 0.286 | 50.71 | 2.6 |
| 18.0 | 1.43 | 1.47 | 1.40 | 0.01 | 0.00 | 0.00 | 0.75 | 0.78 | 0.72 | 0.00 | 0.00 | -0.01 | 1.234 | 0.303 | 55.24 | 2.9 |
| 18.5 | 1.46 | 1.39 | 1.43 | -0.01 | 0.03 | -0.01 | 0.76 | 0.83 | 0.75 | 0.01 | 0.00 | 0.02 | 1.236 | 0.316 | 59.16 | 3.1 |
| 19.0 | 1.43 | 1.40 | 1.38 | -0.01 | 0.01 | -0.04 | 0.86 | 0.83 | 0.84 | 0.01 | 0.01 | -0.02 | 1.233 | 0.342 | 65.86 | 3.4 |
| 19.5 | 1.46 | 1.44 | 1.38 | -0.01 | -0.02 | -0.01 | 0.83 | 0.85 | 0.86 | -0.02 | 0.01 | 0.01 | 1.241 | 0.342 | 67.66 | 3.4 |
| 20.0 | 1.42 | 1.42 | 1.41 | 0.02 | 0.03 | -0.02 | 0.85 | 0.88 | 0.91 | -0.01 | -0.01 | 0.01 | 1.242 | 0.354 | 71.80 | 3.6 |
| 20.5 | 1.50 | 1.39 | 1.38 | 0.03 | 0.02 | -0.02 | 0.92 | 0.93 | 0.90 | -0.01 | 0.02 | 0.01 | 1.248 | 0.367 | 76.20 | 3.8 |
| 21.0 | 1.52 | 1.42 | 1.37 | 0.01 | 0.02 | -0.03 | 0.96 | 0.93 | 0.95 | 0.00 | -0.03 | 0.00 | 1.256 | 0.377 | 80.23 | 4.0 |
| 21.5 | 1.50 | 1.40 | 1.38 | 0.01 | 0.05 | -0.04 | 1.01 | 0.97 | 0.97 | 0.00 | 0.00 | -0.02 | 1.258 | 0.392 | 85.41 | 4.2 |
| 22.0 | 1.55 | 1.46 | 1.45 | 0.00 | 0.02 | -0.01 | 1.05 | 1.01 | 0.98 | 0.00 | 0.04 | -0.03 | 1.281 | 0.395 | 88.11 | 4.4 |
| 22.5 | 1.74 | 1.54 | 1.58 | 0.00 | 0.06 | -0.02 | 1.09 | 1.02 | 0.96 | 0.01 | 0.05 | -0.02 | 1.329 | 0.385 | 87.71 | 4.6 |
| 23.0 | 2.60 | 2.26 | 2.53 | 0.06 | 0.07 | -0.04 | 1.78 | 1.45 | 1.55 | 0.04 | -0.08 | -0.04 | 1.642 | 0.485 | 113.11 | 9.0 |
| 23.5 | 0.29 | 1.21 | 0.79 | 0.06 | -0.31 | -0.07 | 2.42 | 1.61 | 1.95 | -0.25 | 0.32 | 0.08 | 1.204 | 0.827 | 197.00 | 13.4 |
| 24.0 | 1.08 | 1.09 | 0.71 | -0.25 | -0.51 | -0.21 | 1.88 | 2.57 | 1.97 | 0.07 | -0.07 | -0.19 | 1.286 | 0.832 | 202.30 | 14.0 |
| 24.5 | 0.81 | 0.53 | 0.69 | 0.21 | -0.12 | 0.09 | 1.84 | 1.69 | 1.61 | -0.01 | 0.00 | -0.16 | 1.122 | 0.764 | 189.65 | 12.0 |
| 25.0 | -0.16 | 0.32 | 0.32 | -0.25 | 0.25 | 0.36 | 1.82 | 1.92 | 1.79 | 0.26 | -0.10 | 0.03 | 1.003 | 0.918 | 232.68 | 17.9 |

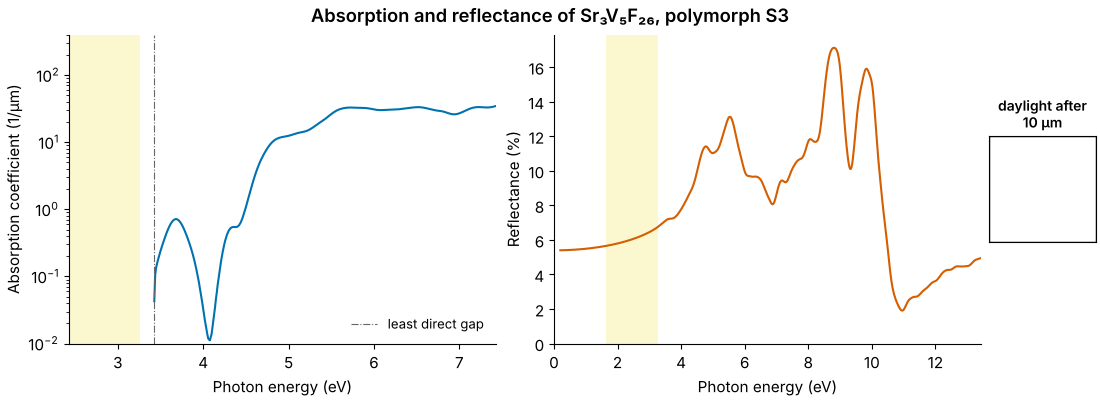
The absorption coefficient of the mean permittivity (left), and the reflectance face on as a mean over polarisations, smoothed by 0.05 eV (middle), moved up by 0.04 eV to HSE06's gap. Yellow marks the visible range. The square is the colour of daylight after 10 µm of the crystal, with no loss to reflection.

Daylight that has passed 10 µm of the crystal has the CIELAB coordinates L* 100, a* 0, b* 0, which is colourless. With no shift it has L* 100, a* 0, b* 0, which is colourless. Daylight and the eye are the CIE's standards, D65 and the observer of 1931. Excitons, which are left out, absorb below the gap, and so could colour it.

These are the most prominent peaks of the mean ε₂ between bands below 13 eV, after smoothing by 0.1 eV. The shares are those of the transitions within 0.25 eV of each, by the shells on which they start and end.

| Energy (eV) | ε₂ | Largest shares |
| --- | --- | --- |
| 5.68 | 2.04 | F p → V d 83% and F p → F p 13% |
| 8.68 | 3.04 | F p → V d 73% and F p → F p 15% |
| 9.66 | 2.16 | F p → V d 66% and F p → F p 14% |

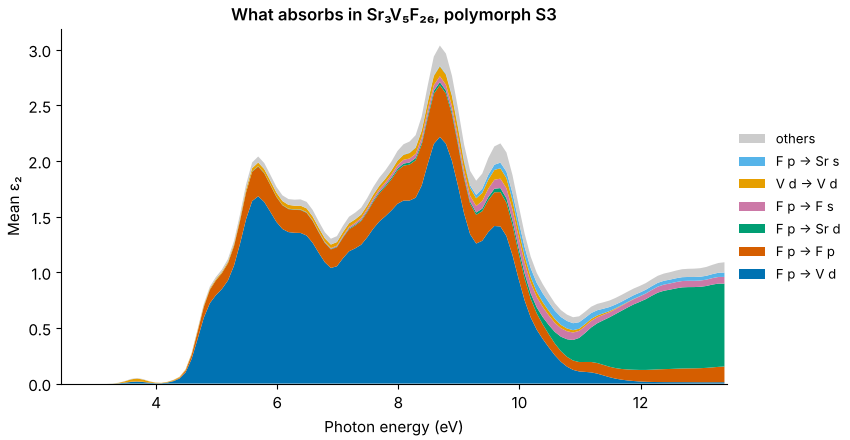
The mean ε₂, moved up by 0.04 eV to HSE06's gap, smoothed by 0.1 eV and split by the shells on which its transitions start and end. The shares are those at the coarser mesh's points, by the states' weights in the atoms' spheres.

#### Energy loss and films

A fast electron loses energy in proportion to −Im(1/ε), which peaks at a plasmon, where ε₁ passes through zero. A peak at which ε₁ stays far from zero comes from transitions between bands, and the main plasmon can lie above the range shown. Local fields, which are left out, move such peaks, and transitions above 30 eV count here only by their static part.

A free-standing film of thickness d passes the share |(1 − r²) e^(iδ) / (1 − r² e^(2iδ))|² of the light, with r = (√ε − 1)/(√ε + 1) and δ = 2π √ε d/λ. The table gives it in %, for the mean permittivity.

| Wavelength (nm) | 50 nm | 200 nm | 1000 nm |
| --- | --- | --- | --- |
| 193 | 18.2 | 0.1 | 0.0 |
| 248 | 45.9 | 6.7 | 0.0 |
| 355 | 74.5 | 94.2 | 67.8 |
| 405 | 78.3 | 81.6 | 82.4 |
| 486 | 82.5 | 81.4 | 92.2 |
| 589 | 86.6 | 97.0 | 79.7 |
| 656 | 88.6 | 100.0 | 99.8 |
| 1064 | 95.0 | 81.9 | 99.7 |
| 1550 | 97.6 | 81.5 | 98.6 |
| 2500 | 99.0 | 88.8 | 87.1 |

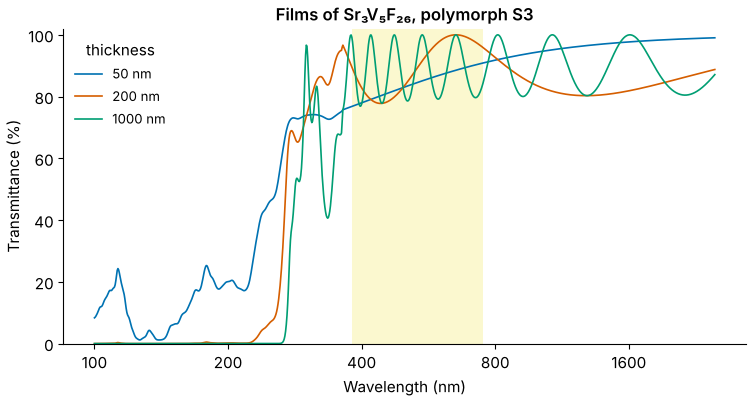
The transmittance of free-standing films of fine grains, with their interference fringes, moved up by 0.04 eV to HSE06's gap. Yellow marks the visible range.

#### Refractive index

Under the gap the principal indices are the roots of the tensor's eigenvalues, and the birefringence is the greatest less the least. The lattice's part, which lowers the index in the infrared, is left out.

| Wavelength (nm) | Least | Middle | Greatest | Mean | Birefringence |
| --- | --- | --- | --- | --- | --- |
| 405 | 1.655 | 1.685 | 1.715 | 1.685 | 0.060 |
| 486 | 1.628 | 1.655 | 1.683 | 1.655 | 0.055 |
| 589 | 1.612 | 1.637 | 1.664 | 1.637 | 0.052 |
| 656 | 1.606 | 1.630 | 1.656 | 1.631 | 0.050 |
| 1064 | 1.591 | 1.613 | 1.639 | 1.614 | 0.047 |
| 1550 | 1.587 | 1.608 | 1.633 | 1.609 | 0.047 |
| 2500 | 1.584 | 1.606 | 1.630 | 1.607 | 0.046 |
| 5000 | 1.583 | 1.604 | 1.629 | 1.605 | 0.046 |

The Abbe number is (n₅₈₉ − 1)/(n₄₈₆ − n₆₅₆) = 0.6374/0.02485 = 26. Infrared phonons and excitons, which are missing, would both lower it.

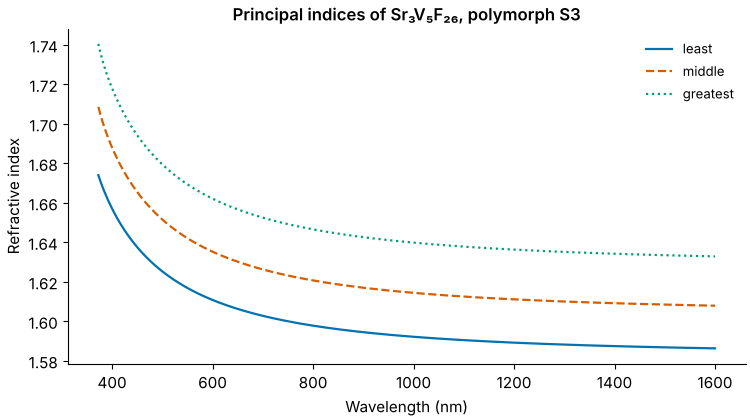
The three principal refractive indices where the crystal doesn't absorb by direct transitions, moved up by 0.04 eV to HSE06's gap. The lattice's part is left out.

Up to 2.57 eV the mean permittivity fits Sellmeier's form n² = 1.7669 + 0.8096 λ²/(λ² − 0.03981), with λ in µm, and misses by 4.4e-05 as a root mean square. From it come the group index, n − λ dn/dλ, and the dispersion of the group velocity, λ³/(2πc²) d²n/dλ². The lattice's part, which turns the dispersion negative in the infrared, is left out.

| Wavelength (nm) | Index | Group index | Dispersion (fs²/mm) |
| --- | --- | --- | --- |
| 486 | 1.656 | 1.775 | 384 |
| 589 | 1.638 | 1.710 | 262 |
| 656 | 1.631 | 1.686 | 219 |
| 1064 | 1.614 | 1.633 | 112 |
| 1550 | 1.609 | 1.618 | 72 |
| 2500 | 1.607 | 1.610 | 44 |

#### As a solar absorber

A film of thickness d with a mirror behind it absorbs the share 1 − exp(−2αd) of each energy in the standard spectrum AM1.5G (ASTM G173, 1000 W/m²), which gives its short-circuit current J. Its dark current is taken as the emission of a perfect absorber with its gap of 3.3739 eV, without spin–orbit coupling, at 300 K: J₀ = 2πq (kT)³ (x² + 2x + 2) exp(−x)/(h³c²) = 9.91e-51 mA/cm², with q the electron's charge and x the gap over kT. So a weak edge lowers the current, and isn't allowed to raise the open-circuit voltage, V = kT ln(J/J₀ + 1)/q. The efficiency is the greatest power on the diode's curve, J × V × the fill factor, over the sunlight's. All the sunlight above the gap would give 0.7 mA/cm² and 1.9%, which is Shockley and Queisser's limit. Defects, reflection and transport are left out.

| Thickness (nm) | J (mA/cm²) | Share of the light above the gap (%) | V (V) | Fill factor | Efficiency (%) |
| --- | --- | --- | --- | --- | --- |
| 50 | 0.02 | 3 | 2.878 | 0.949 | 0.1 |
| 100 | 0.04 | 6 | 2.895 | 0.949 | 0.1 |
| 200 | 0.08 | 12 | 2.912 | 0.950 | 0.2 |
| 500 | 0.18 | 27 | 2.932 | 0.950 | 0.5 |
| 1000 | 0.28 | 43 | 2.944 | 0.950 | 0.8 |
| 2000 | 0.40 | 61 | 2.953 | 0.950 | 1.1 |
| 5000 | 0.50 | 76 | 2.959 | 0.950 | 1.4 |

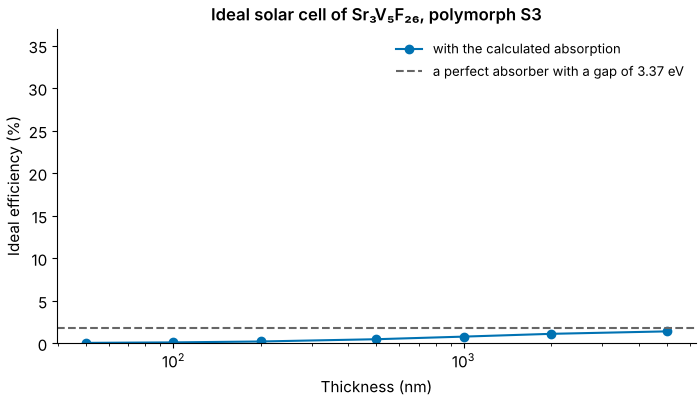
An ideal solar cell's efficiency against the film's thickness, with two passes of the light and a perfect absorber's dark current.

#### Error bars

Each value was found again from the coarser mesh's spectrum, and with the gap raised by its own error bar. Its error bar is the root of the sum of the two changes' squares. That covers the sampling of the Brillouin zone alone. The last column has each value with r²SCAN+rVV10+U's own gap. Neither covers excitons, local fields or the lattice's motion.

|  | Finer mesh | Coarser mesh | Gap raised by its error bar | ± | With no shift |
| --- | --- | --- | --- | --- | --- |
| Mean electronic permittivity after the shift | 2.577 | 2.578 | 2.576 | 0.002 | 2.582 |
| Least principal permittivity | 2.505 | 2.506 | 2.505 | 0.001 | 2.509 |
| Greatest principal permittivity | 2.652 | 2.655 | 2.652 | 0.003 | 2.659 |
| Mean index at 589 nm | 1.6374 | 1.6379 | 1.6372 | 0.0005 | 1.6398 |
| Birefringence at 589 nm without local fields | 0.0515 | 0.0521 | 0.0515 | 0.0006 | 0.0519 |
| Abbe number | 25.6 | 25.7 | 25.7 | 0.0 | 25.2 |
| Energy at which absorption first reaches 1 per µm (eV) | 4.492 | 4.487 | 4.494 | 0.006 | 4.458 |
| Absorption 0.5 eV above the least direct gap (1/µm) | 0.12 | 0.11 | 0.12 | 0.00 | 0.11 |
| Absorption 1 eV above the least direct gap (1/µm) | 0.60 | 0.61 | 0.60 | 0.01 | 0.59 |
| Ideal solar efficiency of a 500 nm film (%) | 0.49 | 0.47 | 0.49 | 0.02 | 0.53 |
| Ideal solar efficiency of a 2 µm film (%) | 1.12 | 1.09 | 1.12 | 0.03 | 1.22 |
| Solar limit of a perfect absorber with the same gap (%) | 1.85 | 1.85 | 1.84 | 0.01 | 2.06 |
| Reflectance at 589 nm (%) | 5.84 | 5.85 | 5.84 | 0.01 | 5.88 |

The error bar of HSE06's gaps is the 0.0019 eV between its two meshes, and covers the mesh alone.

#### Limits

The least gap is 0.05 eV under the least direct one, and absorption between the two, which needs a phonon, a turned spin or both, is left out.

The shift rests on HSE06. Another hybrid can give another gap, which the error bars don't cover.

Local fields differ between the axes, so they can change the birefringence by far more than its error bar here. A self-consistent response to a field includes them, and this spectrum doesn't.

Gaussians at a few k-points give the absorption just above the edge as separate bumps, and what they spill under the least direct gap is cut from ε₂ but kept in ε₁. So the onset and any thin film's efficiency are rough.

Transitions within an open shell (d–d or f–f), which are weak but can set a crystal's colour, aren't described by independent electrons. Nor are the multiplets and the pull of a hole left in such a shell, so an edge that starts on one is rough.



Further known sources of error: the limited number of empty bands.

## Carrier masses of Sr3V5F26 (S3)

The bands are VASP's, in r²SCAN, with a Hubbard U where the polymorph has one.

The values are those of state S3, which stands for the polymorph.

### The bands

The cell, in Å, is the one relaxed in r²SCAN+rVV10, with 34 atoms. Tensors below are in its Cartesian frame, directions in square brackets are the nearest short multiples of its vectors, within 8°, and k-points are fractions of its reciprocal vectors.

```
    4.9434    -0.0100    -0.0115
   -0.0825     9.2424    -0.0027
   -1.0169    -4.5822     9.7813
```

The density was found in r²SCAN+U without spin–orbit coupling, in VASP, with plane waves to 500 eV on a 5×3×3 mesh. rVV10, which serves the forces, is left out. U − J is 4.5 eV on V d, as fixed by matching HSE06's gap in this compound. The moments were started opposed, as in the lowest of the calculated orders that fit this cell, and the cell ended with 1.0 μB. That state is kept at every temperature. That parts the two spins' edges by 58 meV for holes and 54 meV for electrons. Once heat disorders the moments both spins would count alike, which can double a band's effective density of states and add up to (k/e) ln 2 to the size of its Seebeck coefficient.

VASP printed these iterations, with the energy, its change and the residuals:

```
       N       E                     dE             d eps       ncg     rms          rms(c)
DAV:   1     0.593788138497E+04    0.59379E+04   -0.13000E+05 17580   0.180E+03
DAV:   2     0.674491848727E+03   -0.52634E+04   -0.50971E+04 21850   0.960E+02
DAV:   3    -0.328963843325E+03   -0.10035E+04   -0.94647E+03 29230   0.497E+02
DAV:   4    -0.485245842665E+03   -0.15628E+03   -0.15359E+03 30820   0.232E+02
DAV:   5    -0.501640411390E+03   -0.16395E+02   -0.15941E+02 29990   0.679E+01
DAV:   6    -0.504177054488E+03   -0.25366E+01   -0.23525E+01 31070   0.238E+01    0.540E+01
DAV:   7    -0.331208810416E+03    0.17297E+03   -0.86466E+01 27910   0.765E+01    0.310E+01
DAV:   8    -0.321574528729E+03    0.96343E+01   -0.76692E+01 30360   0.583E+01    0.216E+01
DAV:   9    -0.323393319948E+03   -0.18188E+01   -0.74312E+00 30170   0.200E+01    0.201E+01
DAV:  10    -0.324263727622E+03   -0.87041E+00   -0.16262E+00 29870   0.109E+01    0.121E+01
DAV:  11    -0.324721137634E+03   -0.45741E+00   -0.82808E-01 28730   0.974E+00    0.456E+00
DAV:  12    -0.324843733723E+03   -0.12260E+00   -0.24174E-01 30410   0.417E+00    0.275E+00
DAV:  13    -0.324870857810E+03   -0.27124E-01   -0.70956E-02 29490   0.341E+00    0.141E+00
DAV:  14    -0.324877723534E+03   -0.68657E-02   -0.17055E-02 30350   0.104E+00    0.659E-01
DAV:  15    -0.324879855220E+03   -0.21317E-02   -0.16012E-02 29630   0.188E+00    0.325E-01
DAV:  16    -0.324881282823E+03   -0.14276E-02   -0.40308E-03 30200   0.761E-01    0.251E-01
DAV:  17    -0.324882266920E+03   -0.98410E-03   -0.85139E-04 15710   0.252E-01    0.210E-01
DAV:  18    -0.324884917023E+03   -0.26501E-02   -0.60022E-03 18230   0.592E-01    0.179E-01
DAV:  19    -0.324887334695E+03   -0.24177E-02   -0.71535E-03 26020   0.539E-01    0.171E-01
DAV:  20    -0.324888402858E+03   -0.10682E-02   -0.12569E-03 15790   0.273E-01    0.158E-01
DAV:  21    -0.324893108524E+03   -0.47057E-02   -0.56360E-02 28560   0.161E+00    0.172E-01
DAV:  22    -0.324895816853E+03   -0.27083E-02   -0.75078E-03 21920   0.549E-01    0.147E-01
DAV:  23    -0.324896402719E+03   -0.58587E-03   -0.89134E-04 19060   0.196E-01    0.126E-01
DAV:  24    -0.324898246393E+03   -0.18437E-02   -0.16124E-02 18210   0.849E-01    0.114E-01
DAV:  25    -0.324900090401E+03   -0.18440E-02   -0.28943E-02 29450   0.106E+00    0.119E-01
DAV:  26    -0.324901095935E+03   -0.10055E-02   -0.12721E-03 17440   0.230E-01    0.896E-02
DAV:  27    -0.324901342600E+03   -0.24667E-03   -0.42774E-04 14380   0.151E-01    0.758E-02
DAV:  28    -0.324901880309E+03   -0.53771E-03   -0.19698E-02 20930   0.892E-01    0.786E-02
DAV:  29    -0.324902560607E+03   -0.68030E-03   -0.12638E-03 24710   0.189E-01    0.585E-02
DAV:  30    -0.324902680567E+03   -0.11996E-03   -0.87813E-04 11340   0.229E-01    0.488E-02
DAV:  31    -0.324902811761E+03   -0.13119E-03   -0.44789E-03 16680   0.406E-01    0.463E-02
DAV:  32    -0.324902959629E+03   -0.14787E-03   -0.44947E-03 18870   0.347E-01    0.432E-02
DAV:  33    -0.324903142776E+03   -0.18315E-03   -0.43005E-04 13480   0.143E-01    0.320E-02
DAV:  34    -0.324903145944E+03   -0.31681E-05   -0.80828E-05 10530   0.103E-01    0.260E-02
DAV:  35    -0.324903187371E+03   -0.41427E-04   -0.18944E-04  9250   0.142E-01    0.251E-02
DAV:  36    -0.324903243575E+03   -0.56204E-04   -0.14631E-03 13050   0.203E-01    0.250E-02
DAV:  37    -0.324903279816E+03   -0.36241E-04   -0.21274E-03 13640   0.228E-01    0.254E-02
DAV:  38    -0.324903342849E+03   -0.63033E-04   -0.12727E-03 14520   0.176E-01    0.224E-02
DAV:  39    -0.324903386937E+03   -0.44088E-04   -0.18074E-04 13090   0.158E-01    0.206E-02
DAV:  40    -0.324903425651E+03   -0.38713E-04   -0.15483E-04 10640   0.108E-01    0.158E-02
DAV:  41    -0.324903436100E+03   -0.10449E-04   -0.13424E-04 10400   0.126E-01    0.138E-02
DAV:  42    -0.324903474356E+03   -0.38257E-04   -0.29694E-04 13000   0.109E-01    0.851E-03
DAV:  43    -0.324903481734E+03   -0.73782E-05   -0.64607E-05 10690   0.770E-02    0.689E-03
DAV:  44    -0.324903488208E+03   -0.64734E-05   -0.43478E-05  9580   0.600E-02
   1 F= -.32490349E+03 E0= -.32490349E+03  d E =-.793000E-27  mag=    -1.0000
```

Transport needs the bands' slopes within a few kT of each edge, which a uniform mesh smooths over where a valley is narrow. So the levels were found on an 8×6×4 mesh. No band bends sharply enough near an edge to need a finer spacing there. The mesh has 100 distinct k-points. 13 valence and 20 conduction levels come within 1.2 eV of the edges, and BoltzTraP2 fitted each by a Fourier series that reaches 93 Å in real space. The density, the levels and the fit took 1448 s on 60 CPUs (AMD EPYC).

These are the levels in eV that VASP returned at those k-points, beginning with the nearest to either edge. V1 is the highest valence level and C1 the lowest conduction level.

| k | V3 | V2 | V1 | C1 | C2 | C3 |
| --- | --- | --- | --- | --- | --- | --- |
| (0, 0.5, 0) | −0.3212 | −0.2522 | −0.1929 | 3.1502 | 3.2072 | 3.2112 |
| (0, 0.5, 0.25) | −0.3227 | −0.2514 | −0.1933 | 3.1510 | 3.2069 | 3.2108 |
| (0, 0.333, 0) | −0.3246 | −0.2562 | −0.1934 | 3.1508 | 3.2065 | 3.2109 |
| (0, 0.5, 0.5) | −0.3243 | −0.2507 | −0.1939 | 3.1517 | 3.2064 | 3.2106 |
| (0, 0.333, 0.25) | −0.3231 | −0.2542 | −0.1943 | 3.1513 | 3.2062 | 3.2110 |
| (0, 0.333, −0.25) | −0.3269 | −0.2560 | −0.1940 | 3.1515 | 3.2061 | 3.2103 |
| (0, 0.167, 0) | −0.3319 | −0.2646 | −0.1946 | 3.1518 | 3.2049 | 3.2102 |
| (0, 0.333, 0.5) | −0.3254 | −0.2539 | −0.1948 | 3.1521 | 3.2058 | 3.2105 |
| (0, 0.167, 0.25) | −0.3274 | −0.2616 | −0.1960 | 3.1522 | 3.2050 | 3.2108 |
| (0, 0, 0) | −0.3356 | −0.2688 | −0.1951 | 3.1524 | 3.2043 | 3.2097 |
| (0, 0.167, −0.25) | −0.3315 | −0.2633 | −0.1955 | 3.1524 | 3.2048 | 3.2099 |
| (0, 0, 0.25) | −0.3317 | −0.2663 | −0.1966 | 3.1528 | 3.2043 | 3.2102 |
| (0, 0.167, 0.5) | −0.3272 | −0.2604 | −0.1968 | 3.1530 | 3.2047 | 3.2106 |
| (0, 0, 0.5) | −0.3280 | −0.2638 | −0.1980 | 3.1533 | 3.2043 | 3.2107 |
| (0.125, −0.333, −0.25) | −0.3217 | −0.2527 | −0.1998 | 3.1585 | 3.2081 | 3.2099 |
| (0.125, 0.5, 0) | −0.3168 | −0.2540 | −0.2021 | 3.1574 | 3.2088 | 3.2097 |
| (0.125, 0.333, 0) | −0.3156 | −0.2603 | −0.2039 | 3.1575 | 3.2078 | 3.2095 |
| (0.125, 0.5, −0.25) | −0.3161 | −0.2535 | −0.2012 | 3.1578 | 3.2082 | 3.2097 |
| (0.125, −0.167, −0.25) | −0.3284 | −0.2589 | −0.2005 | 3.1594 | 3.2072 | 3.2096 |
| (0.125, −0.333, 0) | −0.3247 | −0.2547 | −0.2007 | 3.1581 | 3.2084 | 3.2094 |
| (0.125, −0.167, 0) | −0.3314 | −0.2614 | −0.2008 | 3.1589 | 3.2073 | 3.2089 |
| (0.125, 0.333, −0.25) | −0.3178 | −0.2604 | −0.2028 | 3.1582 | 3.2074 | 3.2093 |
| (0.125, 0.167, 0) | −0.3225 | −0.2671 | −0.2040 | 3.1583 | 3.2065 | 3.2090 |
| (0.125, 0.5, 0.25) | −0.3179 | −0.2532 | −0.2033 | 3.1583 | 3.2083 | 3.2093 |
| (0.125, −0.333, 0.5) | −0.3200 | −0.2520 | −0.2010 | 3.1589 | 3.2073 | 3.2095 |
| (0.125, 0.333, 0.25) | −0.3159 | −0.2583 | −0.2055 | 3.1584 | 3.2076 | 3.2094 |
| (0.125, 0.5, 0.5) | −0.3172 | −0.2528 | −0.2024 | 3.1586 | 3.2076 | 3.2093 |
| (0.125, −0.333, 0.25) | −0.3229 | −0.2538 | −0.2018 | 3.1586 | 3.2078 | 3.2091 |
| (0.125, 0, 0) | −0.3305 | −0.2677 | −0.2023 | 3.1589 | 3.2062 | 3.2086 |
| (0.125, 0.167, 0.25) | −0.3189 | −0.2639 | −0.2063 | 3.1589 | 3.2064 | 3.2092 |
| (0.125, 0.333, 0.5) | −0.3183 | −0.2586 | −0.2045 | 3.1589 | 3.2072 | 3.2091 |
| (0.125, 0.167, −0.25) | −0.3253 | −0.2667 | −0.2031 | 3.1591 | 3.2066 | 3.2088 |
| (0.125, 0, 0.25) | −0.3240 | −0.2645 | −0.2046 | 3.1592 | 3.2058 | 3.2092 |
| (0.125, −0.167, 0.25) | −0.3259 | −0.2594 | −0.2022 | 3.1592 | 3.2067 | 3.2090 |
| (0.125, −0.167, 0.5) | −0.3233 | −0.2569 | −0.2019 | 3.1597 | 3.2064 | 3.2097 |
| (0.125, 0, −0.25) | −0.3304 | −0.2659 | −0.2021 | 3.1598 | 3.2066 | 3.2089 |
| (0.125, 0.167, 0.5) | −0.3217 | −0.2637 | −0.2055 | 3.1597 | 3.2064 | 3.2089 |
| (0.125, 0, 0.5) | −0.3240 | −0.2628 | −0.2044 | 3.1600 | 3.2061 | 3.2093 |
| (0.25, 0.333, 0) | −0.3070 | −0.2656 | −0.2285 | 3.1741 | 3.2053 | 3.2115 |
| (0.25, 0.167, 0) | −0.3115 | −0.2684 | −0.2261 | 3.1742 | 3.2049 | 3.2109 |
| (0.25, 0.333, −0.25) | −0.3094 | −0.2659 | −0.2253 | 3.1743 | 3.2053 | 3.2110 |
| (0.25, 0, 0) | −0.3195 | −0.2660 | −0.2223 | 3.1745 | 3.2048 | 3.2110 |
| (0.25, 0.5, 0) | −0.3106 | −0.2601 | −0.2266 | 3.1746 | 3.2057 | 3.2124 |
| (0.25, 0.5, −0.25) | −0.3102 | −0.2596 | −0.2237 | 3.1746 | 3.2058 | 3.2117 |
| (0.25, 0.167, −0.25) | −0.3171 | −0.2687 | −0.2233 | 3.1748 | 3.2048 | 3.2108 |
| (0.25, 0, 0.25) | −0.3136 | −0.2631 | −0.2247 | 3.1749 | 3.2052 | 3.2100 |
| (0.25, 0.167, 0.25) | −0.3094 | −0.2657 | −0.2285 | 3.1749 | 3.2051 | 3.2104 |
| (0.25, 0.333, 0.25) | −0.3074 | −0.2640 | −0.2295 | 3.1750 | 3.2054 | 3.2111 |
| (0.25, 0.5, 0.5) | −0.3084 | −0.2588 | −0.2244 | 3.1750 | 3.2059 | 3.2107 |
| (0.25, −0.333, 0) | −0.3184 | −0.2577 | −0.2231 | 3.1750 | 3.2056 | 3.2124 |
| (0.25, 0.5, 0.25) | −0.3089 | −0.2594 | −0.2272 | 3.1751 | 3.2056 | 3.2114 |
| (0.25, −0.167, 0) | −0.3226 | −0.2605 | −0.2210 | 3.1751 | 3.2051 | 3.2120 |
| (0.25, −0.167, 0.25) | −0.3151 | −0.2584 | −0.2222 | 3.1751 | 3.2055 | 3.2105 |
| (0.25, 0.333, 0.5) | −0.3098 | −0.2644 | −0.2264 | 3.1752 | 3.2053 | 3.2104 |
| (0.25, −0.333, 0.25) | −0.3124 | −0.2565 | −0.2237 | 3.1752 | 3.2059 | 3.2112 |
| (0.25, −0.333, 0.5) | −0.3129 | −0.2550 | −0.2213 | 3.1752 | 3.2060 | 3.2105 |
| (0.25, −0.333, −0.25) | −0.3187 | −0.2562 | −0.2207 | 3.1752 | 3.2059 | 3.2119 |
| (0.25, 0, −0.25) | −0.3251 | −0.2651 | −0.2205 | 3.1756 | 3.2047 | 3.2112 |
| (0.25, 0.167, 0.5) | −0.3149 | −0.2661 | −0.2255 | 3.1756 | 3.2048 | 3.2103 |
| (0.25, −0.167, 0.5) | −0.3180 | −0.2567 | −0.2206 | 3.1756 | 3.2057 | 3.2103 |
| (0.25, −0.167, −0.25) | −0.3259 | −0.2588 | −0.2194 | 3.1757 | 3.2053 | 3.2117 |
| (0.25, 0, 0.5) | −0.3188 | −0.2622 | −0.2228 | 3.1759 | 3.2050 | 3.2102 |
| (0.375, 0, 0) | −0.3106 | −0.2659 | −0.2467 | 3.1890 | 3.2007 | 3.2153 |
| (0.375, −0.167, 0.25) | −0.3098 | −0.2620 | −0.2464 | 3.1893 | 3.2018 | 3.2141 |
| (0.375, 0.167, 0) | −0.3057 | −0.2690 | −0.2507 | 3.1894 | 3.2007 | 3.2150 |
| (0.375, 0, 0.25) | −0.3099 | −0.2640 | −0.2474 | 3.1895 | 3.2008 | 3.2140 |
| (0.375, 0.167, −0.25) | −0.3131 | −0.2693 | −0.2462 | 3.1896 | 3.2007 | 3.2145 |
| (0.375, −0.167, 0) | −0.3139 | −0.2636 | −0.2462 | 3.1897 | 3.2014 | 3.2158 |
| (0.375, 0.333, −0.25) | −0.3088 | −0.2702 | −0.2492 | 3.1899 | 3.2016 | 3.2143 |
| (0.375, 0, −0.25) | −0.3201 | −0.2655 | −0.2433 | 3.1900 | 3.2006 | 3.2151 |
| (0.375, −0.333, 0.25) | −0.3085 | −0.2635 | −0.2490 | 3.1900 | 3.2025 | 3.2143 |
| (0.375, −0.333, 0.5) | −0.3139 | −0.2625 | −0.2450 | 3.1901 | 3.2024 | 3.2135 |
| (0.375, 0.167, 0.25) | −0.3089 | −0.2674 | −0.2507 | 3.1902 | 3.2008 | 3.2142 |
| (0.375, −0.167, 0.5) | −0.3186 | −0.2610 | −0.2432 | 3.1902 | 3.2015 | 3.2136 |
| (0.375, 0.333, 0) | −0.3055 | −0.2700 | −0.2538 | 3.1903 | 3.2014 | 3.2153 |
| (0.375, 0.5, 0.5) | −0.3105 | −0.2666 | −0.2478 | 3.1903 | 3.2025 | 3.2134 |
| (0.375, 0, 0.5) | −0.3195 | −0.2636 | −0.2440 | 3.1904 | 3.2006 | 3.2137 |
| (0.375, 0.333, 0.5) | −0.3119 | −0.2693 | −0.2481 | 3.1904 | 3.2017 | 3.2135 |
| (0.375, 0.5, −0.25) | −0.3122 | −0.2672 | −0.2486 | 3.1904 | 3.2021 | 3.2147 |
| (0.375, 0.167, 0.5) | −0.3162 | −0.2676 | −0.2462 | 3.1905 | 3.2008 | 3.2138 |
| (0.375, −0.333, 0) | −0.3136 | −0.2644 | −0.2492 | 3.1905 | 3.2021 | 3.2159 |
| (0.375, −0.167, −0.25) | −0.3230 | −0.2626 | −0.2431 | 3.1905 | 3.2013 | 3.2153 |
| (0.375, 0.5, 0.25) | −0.3085 | −0.2671 | −0.2518 | 3.1906 | 3.2025 | 3.2144 |
| (0.375, 0.333, 0.25) | −0.3089 | −0.2691 | −0.2525 | 3.1907 | 3.2015 | 3.2144 |
| (0.375, −0.333, −0.25) | −0.3193 | −0.2634 | −0.2455 | 3.1907 | 3.2021 | 3.2152 |
| (0.375, 0.5, 0) | −0.3100 | −0.2677 | −0.2526 | 3.1908 | 3.2021 | 3.2158 |
| (0.5, 0, 0) | −0.3071 | −0.2662 | −0.2583 | 3.1936 | 3.2002 | 3.2169 |
| (0.5, 0.167, −0.25) | −0.3109 | −0.2668 | −0.2567 | 3.1940 | 3.2010 | 3.2157 |
| (0.5, 0, 0.25) | −0.3144 | −0.2654 | −0.2553 | 3.1941 | 3.2006 | 3.2160 |
| (0.5, 0.167, 0) | −0.3075 | −0.2674 | −0.2599 | 3.1942 | 3.2008 | 3.2169 |
| (0.5, 0, 0.5) | −0.3217 | −0.2646 | −0.2528 | 3.1943 | 3.2008 | 3.2151 |
| (0.5, 0.167, 0.5) | −0.3202 | −0.2660 | −0.2537 | 3.1945 | 3.2013 | 3.2150 |
| (0.5, 0.167, 0.25) | −0.3172 | −0.2666 | −0.2564 | 3.1946 | 3.2010 | 3.2161 |
| (0.5, 0.333, −0.25) | −0.3099 | −0.2696 | −0.2595 | 3.1946 | 3.2019 | 3.2155 |
| (0.5, 0.333, 0.5) | −0.3168 | −0.2689 | −0.2557 | 3.1948 | 3.2022 | 3.2147 |
| (0.5, 0.5, 0.5) | −0.3149 | −0.2702 | −0.2568 | 3.1950 | 3.2026 | 3.2144 |
| (0.5, 0.333, 0) | −0.3099 | −0.2698 | −0.2625 | 3.1952 | 3.2018 | 3.2170 |
| (0.5, 0.333, 0.25) | −0.3171 | −0.2691 | −0.2583 | 3.1953 | 3.2020 | 3.2161 |
| (0.5, 0.5, 0.25) | −0.3133 | −0.2707 | −0.2600 | 3.1953 | 3.2025 | 3.2158 |
| (0.5, 0.5, 0) | −0.3116 | −0.2712 | −0.2635 | 3.1956 | 3.2023 | 3.2170 |

BoltzTraP2 returned −0.1929 eV for the valence band's top and 3.1502 eV for the conduction band's bottom. Their difference is a gap of 3.343 eV, against 0.819 eV in the run that relaxed the cell, which had rVV10 and other settings, and no Hubbard term. The gap is left as it is, with no hybrid's correction.

A series can swing between its points, so 20 further k-points beside the edges were calculated and kept out of the fit:

| k | V1 calculated | V1 fitted | C1 calculated | C1 fitted |
| --- | --- | --- | --- | --- |
| (−0.004, 0.329, 0.018) | −0.1935 | −0.1934 | 3.1508 | 3.1508 |
| (0.02, 0.306, 0.013) | −0.1942 | −0.1941 | 3.1510 | 3.1511 |
| (0.012, 0.412, −0.048) | −0.1932 | −0.1932 | 3.1504 | 3.1505 |
| (0.051, 0.354, −0.088) | −0.1952 | −0.1952 | 3.1519 | 3.1519 |
| (−0.004, 0.329, 0.268) | −0.1943 | −0.1943 | 3.1514 | 3.1514 |
| (0.02, 0.306, 0.263) | −0.1953 | −0.1953 | 3.1517 | 3.1517 |
| (0.012, 0.412, 0.202) | −0.1937 | −0.1938 | 3.1509 | 3.1509 |
| (0.051, 0.354, 0.162) | −0.1963 | −0.1963 | 3.1521 | 3.1521 |
| (−0.004, 0.329, −0.232) | −0.1940 | −0.1939 | 3.1515 | 3.1515 |
| (0.02, 0.306, −0.237) | −0.1944 | −0.1945 | 3.1518 | 3.1517 |
| (0.012, 0.412, −0.298) | −0.1937 | −0.1938 | 3.1515 | 3.1514 |
| (0.051, 0.354, −0.338) | −0.1958 | −0.1958 | 3.1529 | 3.1529 |
| (−0.004, 0.495, 0.018) | −0.1929 | −0.1929 | 3.1502 | 3.1502 |
| (0.02, 0.472, 0.013) | −0.1931 | −0.1932 | 3.1503 | 3.1504 |
| (0.012, −0.421, −0.048) | −0.1930 | −0.1930 | 3.1504 | 3.1504 |
| (0.051, −0.479, −0.088) | −0.1942 | −0.1942 | 3.1516 | 3.1516 |
| (−0.004, 0.495, 0.268) | −0.1934 | −0.1933 | 3.1510 | 3.1511 |
| (0.02, 0.472, 0.263) | −0.1939 | −0.1939 | 3.1513 | 3.1513 |
| (0.012, −0.421, 0.202) | −0.1934 | −0.1934 | 3.1511 | 3.1511 |
| (0.051, −0.479, 0.162) | −0.1950 | −0.1949 | 3.1520 | 3.1520 |

Over all the bands, weighted by how near each level is to its edge, the root mean square miss is 0.1 meV. The series doesn't overshoot the calculated edges.

### Valleys and band edges

A valley is a minimum of a band's distance from the gap. Minima with a barrier of under 15 meV between them count as one valley, which is placed at a point of symmetry if it holds one, and its depth is that of its lowest point. These lie within 0.3 eV of their edge. Copies are those that symmetry makes, less any that are joined in that way, and more copies or bands hold more carriers at the same energy. Each band here holds one electron to a cell, since the two spins are counted apart.

| Carriers | k | Depth (eV) | Copies | Bands |
| --- | --- | --- | --- | --- |
| holes | (0, 0.5, 0) | 0.000 | 1 | 1 |
| holes | (0, 0.5, 0.5) | 0.058 | 1 | 1 |
| holes | (0.5, 0, 0) | 0.112 | 1 | 1 |
| holes | (0, 0.5, 0) | 0.184 | 1 | 1 |
| holes | (0, 0.5, 0) | 0.274 | 1 | 1 |
| electrons | (0, 0.5, 0) | 0.000 | 1 | 1 |
| electrons | (0.5, 0, 0) | 0.050 | 1 | 1 |
| electrons | (0, 0, 0) | 0.054 | 1 | 1 |
| electrons | (0, 0, 0.5) | 0.090 | 1 | 1 |
| electrons | (0, 0.5, 0.5) | 0.122 | 1 | 1 |
| electrons | (0, 0.5, 0.5) | 0.191 | 1 | 1 |
| electrons | (0, 0, 0.5) | 0.245 | 1 | 1 |
| electrons | (0, 0.5, 0.5) | 0.266 | 1 | 1 |
| electrons | (0, 0.5, 0) | 0.292 | 1 | 1 |

The highest valence band is 0.07 eV wide among the calculated points, and the lowest conduction band 0.05 eV.

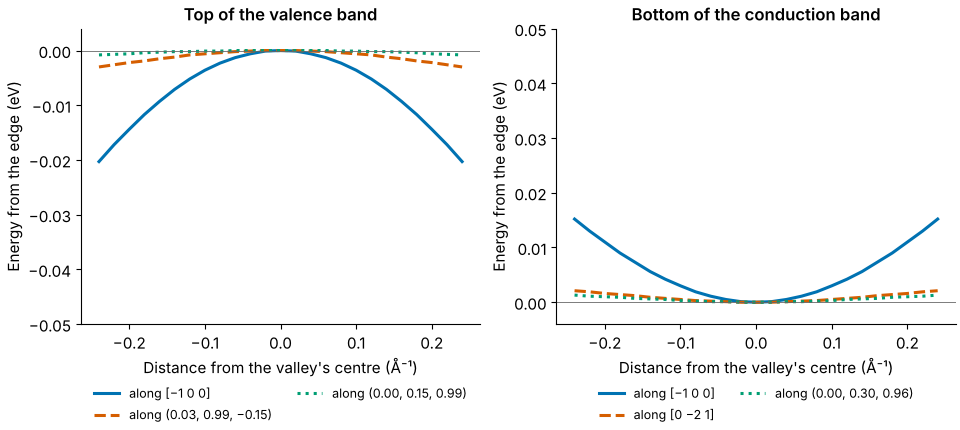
The interpolated bands of Sr3V5F26 (S3) near each edge, in r²SCAN+U, along the three principal axes of that side's conductivity. Thick lines are the band at the edge, and thin ones any of the next three that come into view. The two panels have their own scales.

The band at the holes' edge, in eV from that edge, through k = (0, 0.5, 0):

| Distance (Å⁻¹) | Along [−1 0 0] | Along (0.03, 0.99, −0.15) | Along (0.00, 0.15, 0.99) |
| --- | --- | --- | --- |
| −0.24 | −0.0203 | −0.0030 | −0.0008 |
| −0.22 | −0.0172 | −0.0026 | −0.0007 |
| −0.20 | −0.0144 | −0.0022 | −0.0006 |
| −0.18 | −0.0117 | −0.0019 | −0.0004 |
| −0.16 | −0.0093 | −0.0015 | −0.0003 |
| −0.14 | −0.0071 | −0.0012 | −0.0002 |
| −0.12 | −0.0052 | −0.0008 | −0.0002 |
| −0.10 | −0.0036 | −0.0006 | −0.0001 |
| −0.08 | −0.0023 | −0.0004 | −0.0001 |
| −0.06 | −0.0013 | −0.0002 | 0.0000 |
| −0.04 | −0.0006 | −0.0001 | 0.0000 |
| −0.02 | −0.0001 | 0.0000 | 0.0000 |
| 0.00 | 0.0000 | 0.0000 | 0.0000 |
| 0.02 | −0.0001 | 0.0000 | 0.0000 |
| 0.04 | −0.0006 | −0.0001 | 0.0000 |
| 0.06 | −0.0013 | −0.0002 | 0.0000 |
| 0.08 | −0.0023 | −0.0004 | −0.0001 |
| 0.10 | −0.0036 | −0.0006 | −0.0001 |
| 0.12 | −0.0052 | −0.0008 | −0.0002 |
| 0.14 | −0.0071 | −0.0012 | −0.0002 |
| 0.16 | −0.0093 | −0.0015 | −0.0003 |
| 0.18 | −0.0117 | −0.0019 | −0.0004 |
| 0.20 | −0.0144 | −0.0022 | −0.0006 |
| 0.22 | −0.0172 | −0.0026 | −0.0007 |
| 0.24 | −0.0203 | −0.0030 | −0.0008 |

Its rise is its mean move away from the gap at ±0.04 Å⁻¹, and a parabola has m/mₑ = 3.81 eV Å² × k² over that rise. These masses are the fitted series' at this one point, and the next section's average over all the warm carriers.

| Along | Rise (meV) | Mass (mₑ) |
| --- | --- | --- |
| [−1 0 0] | 0.60 | 10 |
| (0.03, 0.99, −0.15) | 0.10 | flat |
| (0.00, 0.15, 0.99) | 0.00 | flat |

The band at the electrons' edge, in eV from that edge, through k = (0, 0.5, 0):

| Distance (Å⁻¹) | Along [−1 0 0] | Along [0 −2 1] | Along (0.00, 0.30, 0.96) |
| --- | --- | --- | --- |
| −0.24 | 0.0152 | 0.0021 | 0.0013 |
| −0.22 | 0.0130 | 0.0019 | 0.0011 |
| −0.20 | 0.0110 | 0.0016 | 0.0010 |
| −0.18 | 0.0090 | 0.0014 | 0.0009 |
| −0.16 | 0.0073 | 0.0012 | 0.0007 |
| −0.14 | 0.0056 | 0.0009 | 0.0006 |
| −0.12 | 0.0042 | 0.0007 | 0.0005 |
| −0.10 | 0.0030 | 0.0005 | 0.0003 |
| −0.08 | 0.0019 | 0.0003 | 0.0002 |
| −0.06 | 0.0011 | 0.0002 | 0.0001 |
| −0.04 | 0.0005 | 0.0001 | 0.0001 |
| −0.02 | 0.0001 | 0.0000 | 0.0000 |
| 0.00 | 0.0000 | 0.0000 | 0.0000 |
| 0.02 | 0.0001 | 0.0000 | 0.0000 |
| 0.04 | 0.0005 | 0.0001 | 0.0001 |
| 0.06 | 0.0011 | 0.0002 | 0.0001 |
| 0.08 | 0.0019 | 0.0003 | 0.0002 |
| 0.10 | 0.0030 | 0.0005 | 0.0003 |
| 0.12 | 0.0042 | 0.0007 | 0.0005 |
| 0.14 | 0.0056 | 0.0009 | 0.0006 |
| 0.16 | 0.0073 | 0.0012 | 0.0007 |
| 0.18 | 0.0090 | 0.0014 | 0.0009 |
| 0.20 | 0.0110 | 0.0016 | 0.0010 |
| 0.22 | 0.0130 | 0.0019 | 0.0011 |
| 0.24 | 0.0152 | 0.0021 | 0.0013 |

Its rises and masses are found in the same way.

| Along | Rise (meV) | Mass (mₑ) |
| --- | --- | --- |
| [−1 0 0] | 0.50 | 12 |
| [0 −2 1] | 0.10 | flat |
| (0.00, 0.30, 0.96) | 0.10 | flat |

### Effective masses

The mass that counts for conduction averages over every valley and band that the carriers occupy. With one time τ between collisions, σ = ne²τ/m, so the calculated σ/τ and n give the tensor 1/m without any knowledge of τ.

For holes at 300 K, BoltzTraP2 returned these densities and conductivities, with σ/τ in 10¹⁶ S/(m s):

| Fermi level into the band (eV) | Holes per cm³ | xx | xy | xz | yy | yz | zz |
| --- | --- | --- | --- | --- | --- | --- | --- |
| −0.290 | 1.44×10¹⁶ | 0.0017 | 0.0000 | 0.0000 | 0.0001 | 0.0000 | 0.0000 |
| −0.270 | 3.13×10¹⁶ | 0.0038 | −0.0001 | 0.0000 | 0.0002 | 0.0000 | 0.0001 |
| −0.250 | 6.78×10¹⁶ | 0.0082 | −0.0002 | 0.0000 | 0.0004 | 0.0000 | 0.0001 |
| −0.230 | 1.47×10¹⁷ | 0.0177 | −0.0005 | 0.0001 | 0.0009 | −0.0001 | 0.0003 |
| −0.210 | 3.19×10¹⁷ | 0.0384 | −0.0010 | 0.0001 | 0.0020 | −0.0002 | 0.0006 |
| −0.190 | 6.90×10¹⁷ | 0.0831 | −0.0022 | 0.0003 | 0.0044 | −0.0005 | 0.0014 |
| −0.170 | 1.50×10¹⁸ | 0.1800 | −0.0048 | 0.0006 | 0.0095 | −0.0010 | 0.0029 |
| −0.150 | 3.24×10¹⁸ | 0.3897 | −0.0104 | 0.0012 | 0.0206 | −0.0023 | 0.0064 |
| −0.130 | 7.01×10¹⁸ | 0.8421 | −0.0225 | 0.0026 | 0.0445 | −0.0049 | 0.0138 |
| −0.110 | 1.51×10¹⁹ | 1.8135 | −0.0486 | 0.0056 | 0.0960 | −0.0106 | 0.0298 |
| −0.090 | 3.25×10¹⁹ | 3.8757 | −0.1041 | 0.0119 | 0.2063 | −0.0226 | 0.0639 |
| −0.070 | 6.92×10¹⁹ | 8.1521 | −0.2199 | 0.0252 | 0.4393 | −0.0478 | 0.1355 |

Between those rows, the 1.0×10¹⁷ holes per cm³ of a net doping of 10¹⁷ have this σ/τ, in the same unit:

```
    0.012041    -0.000322     0.000037
   -0.000322     0.000634    -0.000070
    0.000037    -0.000070     0.000197
```

Dividing by ne²/mₑ = 0.2818, also in that unit, gives 1/m in 1/mₑ:

```
    0.04273    -0.00114     0.00013
   -0.00114     0.00225    -0.00025
    0.00013    -0.00025     0.00070
```

Its principal masses are 23 along [1 0 0], over 30 along (0.03, 0.99, −0.15) and over 30 along (0.00, 0.15, 0.99). The conductivity mass of grains side by side is their harmonic mean, 65.7 mₑ, which says only that the band is flat and its carriers are localised. The Fermi level lies 0.240 eV from the edge, inside the gap, where one parabolic band of free electrons would hold 2.34×10¹⁵ per cm³. The density-of-states mass is therefore (1.00×10¹⁷/2.34×10¹⁵)^(2/3) = 12.2 mₑ.

With four different tenths of the k-points left out of the fit, though never the two at the edges, the conductivity mass is 65.67, 65.70, 65.67 and 65.70. Its largest change, 0.023 mₑ, is taken as the error from the sampling.

For electrons at 300 K, BoltzTraP2 returned these densities and conductivities, with σ/τ in 10¹⁶ S/(m s):

| Fermi level into the band (eV) | Electrons per cm³ | xx | xy | xz | yy | yz | zz |
| --- | --- | --- | --- | --- | --- | --- | --- |
| −0.300 | 1.44×10¹⁶ | 0.0008 | 0.0000 | 0.0000 | 0.0000 | 0.0000 | 0.0000 |
| −0.280 | 3.13×10¹⁶ | 0.0017 | 0.0000 | 0.0000 | 0.0000 | 0.0000 | 0.0000 |
| −0.260 | 6.79×10¹⁶ | 0.0038 | 0.0000 | 0.0000 | 0.0000 | 0.0000 | 0.0000 |
| −0.240 | 1.47×10¹⁷ | 0.0081 | 0.0000 | 0.0000 | 0.0001 | 0.0000 | 0.0000 |
| −0.220 | 3.19×10¹⁷ | 0.0176 | 0.0000 | 0.0000 | 0.0001 | 0.0000 | 0.0001 |
| −0.200 | 6.91×10¹⁷ | 0.0382 | 0.0000 | −0.0001 | 0.0003 | 0.0000 | 0.0002 |
| −0.180 | 1.50×10¹⁸ | 0.0828 | −0.0001 | −0.0002 | 0.0006 | −0.0001 | 0.0003 |
| −0.160 | 3.25×10¹⁸ | 0.1794 | −0.0001 | −0.0005 | 0.0013 | −0.0002 | 0.0008 |
| −0.140 | 7.03×10¹⁸ | 0.3879 | −0.0003 | −0.0010 | 0.0028 | −0.0004 | 0.0016 |
| −0.120 | 1.52×10¹⁹ | 0.8365 | −0.0006 | −0.0021 | 0.0060 | −0.0008 | 0.0035 |
| −0.100 | 3.28×10¹⁹ | 1.7930 | −0.0013 | −0.0046 | 0.0128 | −0.0018 | 0.0075 |
| −0.080 | 7.03×10¹⁹ | 3.7947 | −0.0027 | −0.0097 | 0.0272 | −0.0038 | 0.0159 |

Between those rows, the 1.0×10¹⁷ electrons per cm³ of a net doping of 10¹⁷ have this σ/τ, in the same unit:

```
    0.005533    -0.000004    -0.000014
   -0.000004     0.000039    -0.000006
   -0.000014    -0.000006     0.000023
```

Dividing by ne²/mₑ = 0.2818, also in that unit, gives 1/m in 1/mₑ:

```
    0.01963    -0.00001    -0.00005
   -0.00001     0.00014    -0.00002
   -0.00005    -0.00002     0.00008
```

Its principal masses are over 30 along [1 0 0], over 30 along [0 2 −1] and over 30 along (0.00, 0.30, 0.96). The conductivity mass of grains side by side is their harmonic mean, 151 mₑ, which says only that the band is flat and its carriers are localised. The Fermi level lies 0.250 eV from the edge, inside the gap, where one parabolic band of free electrons would hold 1.58×10¹⁵ per cm³. The density-of-states mass is therefore (1.00×10¹⁷/1.58×10¹⁵)^(2/3) = 15.8 mₑ.

With four different tenths of the k-points left out of the fit, though never the two at the edges, the conductivity mass is 151.1, 151.2, 151.1 and 151.0. Its largest change, 0.061 mₑ, is taken as the error from the sampling. BoltzTraP2's four fits and sums, for both carriers, took 31 s on 4 CPUs (Intel Xeon @ 2.80GHz).

Hotter carriers reach further from the edge, where a band is no longer a parabola and other valleys begin:

| Carriers | T (K) | Lightest | Middle | Heaviest | Conductivity mass | Density-of-states mass |
| --- | --- | --- | --- | --- | --- | --- |
| holes | 300 | 23.4 | over 30 | over 30 | over 30 | 12.2 |
| holes | 600 | over 30 | over 30 | over 30 | over 30 | 9.71 |
| holes | 900 | over 30 | over 30 | over 30 | over 30 | 8.27 |
| electrons | 300 | over 30 | over 30 | over 30 | over 30 | 15.8 |
| electrons | 600 | over 30 | over 30 | over 30 | over 30 | 13.4 |
| electrons | 900 | over 30 | over 30 | over 30 | over 30 | 11.6 |

### The undoped crystal

A band holds carriers as N = 2(m kT/2πħ²)^(3/2) levels at its edge would, with m the density-of-states mass above. Heat then excites nᵢ = √(N_c N_v) exp(−E_g/2kT) of each kind. The gap is 3.343 eV, as these bands have it, and is kept at its value for atoms at rest.

| T (K) | N_c (per cm³) | N_v (per cm³) | E_g/2kT | nᵢ (per cm³) | Fermi level above the valence top (eV) |
| --- | --- | --- | --- | --- | --- |
| 300 | 1.58×10²¹ | 1.07×10²¹ | 64.66 | 1.08×10⁻⁷ | 1.667 |
| 600 | 3.46×10²¹ | 2.15×10²¹ | 32.33 | 2.48×10⁷ | 1.659 |
| 900 | 5.13×10²¹ | 3.10×10²¹ | 21.55 | 1.74×10¹² | 1.652 |

### Limits

A mass's error bar is its largest change when a tenth of the k-points is left out of the fit. That covers the sampling alone, and not the functional or the model. Any open shell's filling is the one in which the run settled, and wasn't compared with others. No Boltzmann mobility is given. Moments that heat has disordered would scatter the carriers and change their bands, which this calculation leaves out. Whether the crystal can be doped is a question for its defects.

## Thermoelectric transport in Sr3V5F26 (S3)

The bands are VASP's, in r²SCAN, with a Hubbard U where the polymorph has one.

The values are those of state S3, which stands for the polymorph. The bands, and any rates of scattering, are those of the calculation of the carriers.

### From the bands alone

The Seebeck coefficient S is the mean entropy that a carrier takes with it, over its charge. It depends on how the time between collisions changes with energy, and not on its size, so with few carriers, all of one kind, the bands nearly settle it. Rigid bands are filled to each doping. Two simple models show how much it hangs on the scattering: one time for all carriers, and a rate in proportion to the density of states, as sound waves give. σ/τ is the conductivity for each second of that one time. A mean S is tr(σS)/tr σ, in which each direction counts by its conductivity, so off-diagonal terms can put it outside the three entries shown. The second model's rate can turn the sign of S, which is that model's doing and no prediction. Where heat excites about as many carriers as the doping gives, electrons and holes cancel in S, which then hangs on the gap and on the ratio of their times.

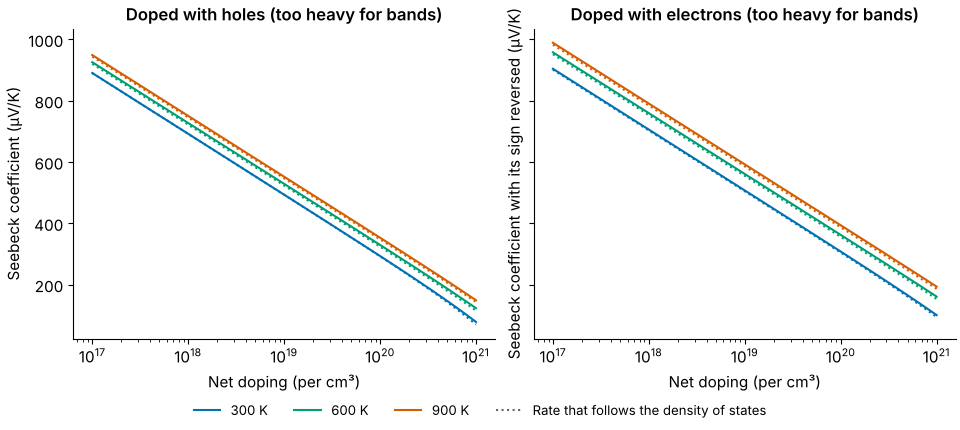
The Seebeck coefficient of Sr3V5F26 (S3) from its bands alone, for grains side by side. Solid lines give every carrier the same time between collisions, and dotted ones a rate of scattering in proportion to the density of states. Where the carriers are too heavy for bands, the values are only formal.

With holes, which are too heavy for band transport, so that these are formal values, BoltzTraP2's sums give the following, with S in μV/K:

| T (K) | Net doping per cm³ | Fermi level into the band (eV) | S xx | S yy | S zz | Mean S | Mean S in the second model | σ/τ (S/(m s)) |
| --- | --- | --- | --- | --- | --- | --- | --- | --- |
| 300 | 10¹⁷ | −0.240 | +885 | +968 | +956 | +891 | +890 | 4.29×10¹³ |
| 300 | 3×10¹⁷ | −0.212 | +790 | +873 | +861 | +796 | +796 | 1.29×10¹⁴ |
| 300 | 10¹⁸ | −0.180 | +687 | +769 | +758 | +692 | +692 | 4.29×10¹⁴ |
| 300 | 3×10¹⁸ | −0.152 | +592 | +675 | +663 | +598 | +597 | 1.29×10¹⁵ |
| 300 | 10¹⁹ | −0.121 | +488 | +571 | +559 | +494 | +493 | 4.28×10¹⁵ |
| 300 | 3×10¹⁹ | −0.092 | +393 | +476 | +465 | +399 | +398 | 1.28×10¹⁶ |
| 300 | 10²⁰ | −0.060 | +288 | +373 | +362 | +293 | +293 | 4.16×10¹⁶ |
| 300 | 3×10²⁰ | −0.029 | +188 | +278 | +270 | +195 | +193 | 1.17×10¹⁷ |
| 300 | 10²¹ | +0.012 | +68 | +168 | +173 | +78 | +70 | 2.98×10¹⁷ |
| 600 | 10¹⁷ | −0.516 | +918 | +981 | +1003 | +926 | +920 | 2.00×10¹³ |
| 600 | 3×10¹⁷ | −0.459 | +823 | +886 | +908 | +831 | +826 | 6.00×10¹³ |
| 600 | 10¹⁸ | −0.397 | +719 | +783 | +805 | +727 | +722 | 2.00×10¹⁴ |
| 600 | 3×10¹⁸ | −0.340 | +625 | +688 | +710 | +633 | +627 | 6.00×10¹⁴ |
| 600 | 10¹⁹ | −0.277 | +521 | +584 | +606 | +529 | +524 | 2.00×10¹⁵ |
| 600 | 3×10¹⁹ | −0.220 | +426 | +489 | +511 | +434 | +429 | 5.96×10¹⁵ |
| 600 | 10²⁰ | −0.157 | +321 | +385 | +407 | +330 | +324 | 1.95×10¹⁶ |
| 600 | 3×10²⁰ | −0.098 | +224 | +288 | +312 | +233 | +227 | 5.53×10¹⁶ |
| 600 | 10²¹ | −0.027 | +113 | +177 | +206 | +123 | +115 | 1.51×10¹⁷ |
| 900 | 10¹⁷ | −0.802 | +942 | +986 | +1010 | +949 | +944 | 1.23×10¹³ |
| 900 | 3×10¹⁷ | −0.717 | +847 | +891 | +915 | +855 | +849 | 3.70×10¹³ |
| 900 | 10¹⁸ | −0.624 | +743 | +788 | +811 | +751 | +746 | 1.23×10¹⁴ |
| 900 | 3×10¹⁸ | −0.538 | +648 | +693 | +717 | +656 | +651 | 3.70×10¹⁴ |
| 900 | 10¹⁹ | −0.445 | +545 | +589 | +613 | +552 | +547 | 1.23×10¹⁵ |
| 900 | 3×10¹⁹ | −0.359 | +450 | +494 | +518 | +458 | +452 | 3.68×10¹⁵ |
| 900 | 10²⁰ | −0.265 | +345 | +390 | +414 | +353 | +348 | 1.21×10¹⁶ |
| 900 | 3×10²⁰ | −0.177 | +249 | +293 | +318 | +257 | +252 | 3.47×10¹⁶ |
| 900 | 10²¹ | −0.074 | +140 | +183 | +210 | +149 | +143 | 9.94×10¹⁶ |

With four different tenths of the k-points left out of the fit, the mean S at 300 K and 10¹⁹ holes per cm³ is +493.6, +493.6, +493.6 and +493.6.

With electrons, which are too heavy for band transport, so that these are formal values, BoltzTraP2's sums give the following, with S in μV/K:

| T (K) | Net doping per cm³ | Fermi level into the band (eV) | S xx | S yy | S zz | Mean S | Mean S in the second model | σ/τ (S/(m s)) |
| --- | --- | --- | --- | --- | --- | --- | --- | --- |
| 300 | 10¹⁷ | −0.250 | −904 | −945 | −950 | −904 | −902 | 1.87×10¹³ |
| 300 | 3×10¹⁷ | −0.222 | −809 | −851 | −856 | −810 | −807 | 5.59×10¹³ |
| 300 | 10¹⁸ | −0.190 | −706 | −747 | −753 | −706 | −703 | 1.86×10¹⁴ |
| 300 | 3×10¹⁸ | −0.162 | −611 | −652 | −658 | −611 | −609 | 5.59×10¹⁴ |
| 300 | 10¹⁹ | −0.131 | −507 | −549 | −555 | −508 | −505 | 1.86×10¹⁵ |
| 300 | 3×10¹⁹ | −0.102 | −412 | −454 | −461 | −413 | −410 | 5.54×10¹⁵ |
| 300 | 10²⁰ | −0.071 | −308 | −352 | −358 | −308 | −305 | 1.80×10¹⁶ |
| 300 | 3×10²⁰ | −0.041 | −211 | −262 | −268 | −211 | −208 | 5.02×10¹⁶ |
| 300 | 10²¹ | −0.005 | −100 | −172 | −180 | −101 | −95 | 1.28×10¹⁷ |
| 600 | 10¹⁷ | −0.540 | −956 | −1020 | −1077 | −958 | −952 | 7.07×10¹² |
| 600 | 3×10¹⁷ | −0.484 | −862 | −926 | −982 | −863 | −857 | 2.12×10¹³ |
| 600 | 10¹⁸ | −0.421 | −758 | −822 | −878 | −760 | −753 | 7.07×10¹³ |
| 600 | 3×10¹⁸ | −0.365 | −663 | −727 | −784 | −665 | −659 | 2.12×10¹⁴ |
| 600 | 10¹⁹ | −0.302 | −560 | −623 | −680 | −561 | −555 | 7.05×10¹⁴ |
| 600 | 3×10¹⁹ | −0.245 | −465 | −529 | −586 | −466 | −460 | 2.11×10¹⁵ |
| 600 | 10²⁰ | −0.183 | −361 | −425 | −482 | −362 | −356 | 6.92×10¹⁵ |
| 600 | 3×10²⁰ | −0.124 | −265 | −331 | −389 | −267 | −260 | 1.99×10¹⁶ |
| 600 | 10²¹ | −0.057 | −159 | −229 | −291 | −161 | −153 | 5.69×10¹⁶ |
| 900 | 10¹⁷ | −0.841 | −987 | −1049 | −1105 | −989 | −983 | 4.14×10¹² |
| 900 | 3×10¹⁷ | −0.756 | −892 | −954 | −1011 | −895 | −888 | 1.24×10¹³ |
| 900 | 10¹⁸ | −0.663 | −788 | −850 | −907 | −791 | −784 | 4.14×10¹³ |
| 900 | 3×10¹⁸ | −0.577 | −694 | −756 | −812 | −696 | −690 | 1.24×10¹⁴ |
| 900 | 10¹⁹ | −0.484 | −590 | −652 | −708 | −593 | −586 | 4.14×10¹⁴ |
| 900 | 3×10¹⁹ | −0.399 | −495 | −557 | −614 | −498 | −491 | 1.24×10¹⁵ |
| 900 | 10²⁰ | −0.305 | −391 | −454 | −510 | −394 | −387 | 4.08×10¹⁵ |
| 900 | 3×10²⁰ | −0.218 | −296 | −359 | −416 | −299 | −292 | 1.19×10¹⁶ |
| 900 | 10²¹ | −0.119 | −191 | −255 | −312 | −194 | −186 | 3.57×10¹⁶ |

With four different tenths of the k-points left out of the fit, the mean S at 300 K and 10¹⁹ electrons per cm³ is −507.5, −507.5, −507.6 and −507.5.

### Limits

The error bar on a Seebeck coefficient from the bands alone is its largest change when a tenth of the k-points is left out of the fit. That covers the sampling alone, and not the functional or the model. U − J is 4.5 eV on V d, as fixed by matching HSE06's gap in this compound. The moments were started opposed, as in the lowest of the calculated orders that fit this cell, and the cell ended with 1.0 μB. That state is kept at every temperature. That parts the two spins' edges by 58 meV for holes and 54 meV for electrons. Once heat disorders the moments both spins would count alike, which can double a band's effective density of states and add up to (k/e) ln 2 to the size of its Seebeck coefficient. Any open shell's filling is the one in which the run settled, and wasn't compared with others. No power factor is given. Moments that heat has disordered would scatter the carriers and change their bands, which this calculation leaves out. The holes are so heavy that they may hop, and the Seebeck coefficient of a band then doesn't apply. The electrons are so heavy that they may hop, and the Seebeck coefficient of a band then doesn't apply. The bands are taken as rigid, and as they are at 0 K. Whether the crystal can be doped so far, or survives these temperatures, isn't decided here.
